# Simulated properties of BaCaPb4Br2O5, polymorph F3

The nominal charges in BaCaPb4Br2O5 are Ba +2, Ca +2, Pb +2, Br -1 and O -2. A structure search gave the polymorphs and their orderings their names. “The learned potential” is the interatomic potential of that search. Our DFT code, like VASP, is a plane-wave DFT code. These logs supplement a report on the compound, whose other calculations supply the inputs that aren't derived here.

F3-1, one ordering of polymorph F3, as relaxed in r²SCAN+rVV10 with no U, in fractional coordinates:
P-1; a 6.920, b 12.240, c 13.962, α 91.9, β 90.9, γ 90.6
Ba 2i 0.461 0.766 0.650
Ba 2i 0.293 0.262 0.612
Ca 2i 0.168 0.765 0.910
Ca 2i 0.059 0.262 0.873
Pb 2i 0.029 0.998 0.744
Pb 2i 0.472 0.047 0.778
Pb 2i 0.762 0.980 0.990
Pb 2i 0.018 0.547 0.742
Pb 2i 0.459 0.506 0.774
Pb 2i 0.766 0.522 0.994
Pb 2i 0.266 0.970 0.492
Pb 2i 0.263 0.521 0.488
Br 2i 0.484 0.754 0.056
Br 2i 0.772 0.769 0.826
Br 2i 0.791 0.272 0.698
Br 2i 0.993 0.743 0.576
O 2i 0.981 0.118 0.969
O 2i 0.216 0.152 0.767
O 2i 0.286 0.961 0.653
O 2i 0.253 0.941 0.857
O 2i 0.037 0.622 0.994
O 2i 0.273 0.655 0.787
O 2i 0.250 0.477 0.646
O 2i 0.204 0.434 0.846
O 2i 0.458 0.118 0.504
O 2i 0.525 0.618 0.521
Ba has 6 Br/O at 2.55–3.63 Å (uncounted ones from 3.70); Ca has 6 Br/O at 2.27–3.31 Å; Pb has 3 or 4 Br/O at 2.20–3.39 Å (uncounted ones from 3.32).
By those neighbours, the Ba polyhedra share corners and edges with one another and form chains; the Ca polyhedra share corners and edges with one another and form chains; the Pb polyhedra share corners, edges and faces with one another and form chains. All the bonds between cations and anions together form a three-dimensional network.

A calculation below may use another cell or other axes, or relax the structure again.

## Charges and bonding of BaCaPb4Br2O5 in polymorph F3

Values are for ordering F3-1 (P-1) alone. It stands for 100% of this polymorph's weight at 300 K, which includes any orderings that have no DFT of their own.

Bader's analysis divides space at the surfaces across which the electron density has no gradient, so that each nucleus has a basin. The basins were found in the density of all electrons, rebuilt from the projector-augmented waves, with the weights of Yu and Trinkle in critic2. The smooth valence density was then added up in them, since a grid can't resolve the cusps at the nuclei.

The cell has 52 atoms, and these vectors in Å, which fix the axes x, y and z and all fractional coordinates: a₁ = (6.9198, -0.0136, 0.0263); a₂ = (-0.1028, 12.2398, -0.0236); a₃ = (-0.2776, -0.4314, 13.9527). The density is that of r²SCAN+rVV10 in VASP at 600 eV, on a 3×2×2 mesh of k-points, and is tabulated on a grid of 100×180×200 points.

```
       N       E                     dE             d eps       ncg     rms          rms(c)
DAV:   1    -0.136006916248E+04   -0.13601E+04   -0.10612E+01  6648   0.174E+01    0.267E+00
DAV:   2    -0.136005590855E+04    0.13254E-01   -0.12082E+00  8256   0.524E+00    0.166E+00
DAV:   3    -0.136003859589E+04    0.17313E-01   -0.17299E-01  8280   0.189E+00    0.123E+00
DAV:   4    -0.136003851993E+04    0.75952E-04   -0.33505E-02  8456   0.123E+00    0.623E-01
DAV:   5    -0.136003790375E+04    0.61619E-03   -0.20560E-02  7728   0.486E-01    0.211E-01
DAV:   6    -0.136003742027E+04    0.48348E-03   -0.50840E-03  8320   0.385E-01    0.893E-02
DAV:   7    -0.136003752889E+04   -0.10862E-03   -0.23556E-03  7984   0.147E-01    0.650E-02
DAV:   8    -0.136003746016E+04    0.68724E-04   -0.22011E-04  6488   0.102E-01    0.271E-02
DAV:   9    -0.136003745945E+04    0.71160E-06   -0.18745E-04  5992   0.507E-02    0.159E-02
DAV:  10    -0.136003745367E+04    0.57797E-05   -0.16855E-05  3496   0.366E-02
   1 F= -.13600375E+04 E0= -.13600375E+04  d E =-.548724E-24
```

This is critic2's table, with the atoms in order of atomic number. Volumes are in bohr³, each of 0.14818 Å³. The last column has the valence electrons in each basin, and the columns cp, ncp and mult, which label the sites, aren't used. Nor are Pop and Lap, the sums of the whole density and its Laplacian, which the cusps spoil.

```
* Integrated atomic properties
# Integrable properties 1 to 4
# Id   cp   ncp   Name  Z   mult     Volume            Pop             Lap          electrons
  1    1    1      O    8   --   1.06717925E+02  9.32344561E+00 -1.08310708E-01  7.31442006E+00
  2    2    2      O    8   --   1.01442846E+02  9.24445136E+00 -5.20484691E-02  7.29299887E+00
  3    3    3      O    8   --   9.74737679E+01  9.20304782E+00  9.81556850E-02  7.24175949E+00
  4    4    4      O    8   --   1.06261043E+02  9.22614980E+00  6.26353116E-03  7.26091657E+00
  5    5    1      O    8   --   1.06717925E+02  9.32344561E+00 -1.08310708E-01  7.31442006E+00
  6    6    5      O    8   --   1.05494191E+02  9.34628178E+00  1.01644335E-01  7.30588138E+00
  7    7    6      O    8   --   1.10381272E+02  9.28338022E+00  2.52703066E-01  7.29401426E+00
  8    8    7      O    8   --   9.94348776E+01  9.31913381E+00 -4.75793469E-01  7.24846551E+00
  9    9    8      O    8   --   1.01105863E+02  9.25099501E+00 -9.68745119E-01  7.24986794E+00
  10   10   5      O    8   --   1.05494191E+02  9.34628178E+00  1.01644335E-01  7.30588138E+00
  11   11   9      O    8   --   1.05441409E+02  9.30512072E+00  6.59963195E-02  7.28145419E+00
  12   12   4      O    8   --   1.06261043E+02  9.22614980E+00  6.26353104E-03  7.26091657E+00
  13   13   2      O    8   --   1.01442846E+02  9.24445136E+00 -5.20484690E-02  7.29299887E+00
  14   14   3      O    8   --   9.74737679E+01  9.20304782E+00  9.81556851E-02  7.24175949E+00
  15   15   9      O    8   --   1.05441409E+02  9.30512072E+00  6.59963194E-02  7.28145419E+00
  16   16   10     O    8   --   1.05447676E+02  9.24372846E+00  2.35191286E-01  7.28621730E+00
  17   17   8      O    8   --   1.01105863E+02  9.25099501E+00 -9.68745119E-01  7.24986794E+00
  18   18   6      O    8   --   1.10381272E+02  9.28338022E+00  2.52703066E-01  7.29401426E+00
  19   19   7      O    8   --   9.94348776E+01  9.31913381E+00 -4.75793470E-01  7.24846551E+00
  20   20   10     O    8   --   1.05447676E+02  9.24372846E+00  2.35191287E-01  7.28621730E+00
  21   21   11     Ca   20  --   8.64086069E+01  1.86720374E+01 -1.43934893E-01  8.41926392E+00
  22   22   12     Ca   20  --   9.00454153E+01  1.85507159E+01  2.14768959E-01  8.40578351E+00
  23   23   12     Ca   20  --   9.00454153E+01  1.85507159E+01  2.14768959E-01  8.40578351E+00
  24   24   11     Ca   20  --   8.64086069E+01  1.86720374E+01 -1.43934893E-01  8.41926392E+00
  25   25   13     Br   35  --   2.48029997E+02  3.44368570E+01 -1.19300114E-01  7.75800412E+00
  26   26   14     Br   35  --   2.41860937E+02  3.48867067E+01 -8.00861174E-03  7.76293403E+00
  27   27   13     Br   35  --   2.48029997E+02  3.44368570E+01 -1.19300114E-01  7.75800412E+00
  28   28   15     Br   35  --   2.69561202E+02  3.53242594E+01 -5.02249061E-02  7.79248785E+00
  29   29   16     Br   35  --   2.45976336E+02  3.44978095E+01  8.01035424E-01  7.75554918E+00
  30   30   15     Br   35  --   2.69561202E+02  3.53242594E+01 -5.02249058E-02  7.79248785E+00
  31   31   16     Br   35  --   2.45976336E+02  3.44978095E+01  8.01035424E-01  7.75554918E+00
  32   32   14     Br   35  --   2.41860937E+02  3.48867067E+01 -8.00861226E-03  7.76293403E+00
  33   33   17     Ba   56  --   1.74679039E+02  6.49588583E+01 -6.36454561E-01  8.43053989E+00
  34   34   18     Ba   56  --   1.76013694E+02  5.18790940E+01  2.43909314E-01  8.42062439E+00
  35   35   18     Ba   56  --   1.76013694E+02  5.18790940E+01  2.43909314E-01  8.42062439E+00
  36   36   17     Ba   56  --   1.74679039E+02  6.49588583E+01 -6.36454561E-01  8.43053989E+00
  37   37   19     Pb   82  --   1.82741095E+02  8.03304310E+01  1.15286623E-01  1.48064003E+01
  38   38   20     Pb   82  --   1.79010068E+02  7.42476763E+01 -5.25144771E-02  1.48177885E+01
  39   39   21     Pb   82  --   1.62880585E+02  7.93495234E+01  8.62529156E-02  1.47970420E+01
  40   40   21     Pb   82  --   1.62880585E+02  7.93495234E+01  8.62529155E-02  1.47970420E+01
  41   41   22     Pb   82  --   1.72420252E+02  7.47857541E+01  4.55541458E-01  1.47932736E+01
  42   42   23     Pb   82  --   1.85422413E+02  9.18453565E+01 -1.66873881E+00  1.48313555E+01
  43   43   24     Pb   82  --   1.75096936E+02  7.83267315E+01  1.55989647E+00  1.48105911E+01
  44   44   24     Pb   82  --   1.75096936E+02  7.83267315E+01  1.55989646E+00  1.48105911E+01
  45   45   20     Pb   82  --   1.79010068E+02  7.42476763E+01 -5.25144773E-02  1.48177885E+01
  46   46   19     Pb   82  --   1.82741095E+02  8.03304310E+01  1.15286624E-01  1.48064003E+01
  47   47   25     Pb   82  --   1.86118911E+02  7.36583561E+01  6.86201982E-02  1.48222617E+01
  48   48   25     Pb   82  --   1.86118911E+02  7.36583561E+01  6.86201981E-02  1.48222617E+01
  49   49   23     Pb   82  --   1.85422413E+02  9.18453565E+01 -1.66873882E+00  1.48313555E+01
  50   50   22     Pb   82  --   1.72420252E+02  7.47857541E+01  4.55541458E-01  1.47932736E+01
  51   51   26     Pb   82  --   1.71979269E+02  7.48634955E+01 -2.11914372E-02  1.48001066E+01
  52   52   26     Pb   82  --   1.71979269E+02  7.48634955E+01 -2.11914373E-02  1.48001066E+01
------------------------------------------------------------------------------------------------
  Sum                            7.97489125E+03  2.02671879E+03  5.40499936E-12  5.12000003E+02
```

critic2 took 16.6 s, reading the grids included, with 16 threads (Intel(R) Xeon(R) Processor).

The basins hold 512.000 of the cell's 512 valence electrons, and fill 1181.76 of its 1181.76 Å³. An atom's charge is the valence count that the calculation gives it, less the electrons N in its basin. Its radius is that of a sphere of the basin's volume.

| Site | Atoms | Fractional position | Valence | N | Charge (e) | Volume (Å³) | Radius (Å) |
| --- | --- | --- | --- | --- | --- | --- | --- |
| Ba1 | 2 | 0.461 0.766 0.650 | 10 | 8.431 | +1.569 | 25.88 | 1.84 |
| Ba2 | 2 | 0.293 0.262 0.612 | 10 | 8.421 | +1.579 | 26.08 | 1.84 |
| Ca1 | 2 | 0.168 0.765 0.910 | 10 | 8.419 | +1.581 | 12.80 | 1.45 |
| Ca2 | 2 | 0.059 0.262 0.873 | 10 | 8.406 | +1.594 | 13.34 | 1.47 |
| Pb1 | 2 | 0.029 0.998 0.744 | 16 | 14.806 | +1.194 | 27.08 | 1.86 |
| Pb2 | 2 | 0.472 0.047 0.778 | 16 | 14.818 | +1.182 | 26.53 | 1.85 |
| Pb3 | 2 | 0.762 0.980 0.990 | 16 | 14.797 | +1.203 | 24.14 | 1.79 |
| Pb4 | 2 | 0.018 0.547 0.742 | 16 | 14.793 | +1.207 | 25.55 | 1.83 |
| Pb5 | 2 | 0.459 0.506 0.774 | 16 | 14.831 | +1.169 | 27.48 | 1.87 |
| Pb6 | 2 | 0.766 0.522 0.994 | 16 | 14.811 | +1.189 | 25.95 | 1.84 |
| Pb7 | 2 | 0.266 0.970 0.492 | 16 | 14.822 | +1.178 | 27.58 | 1.87 |
| Pb8 | 2 | 0.263 0.521 0.488 | 16 | 14.800 | +1.200 | 25.48 | 1.83 |
| Br1 | 2 | 0.484 0.754 0.056 | 7 | 7.758 | -0.758 | 36.75 | 2.06 |
| Br2 | 2 | 0.772 0.769 0.826 | 7 | 7.763 | -0.763 | 35.84 | 2.05 |
| Br3 | 2 | 0.791 0.272 0.698 | 7 | 7.793 | -0.793 | 39.94 | 2.12 |
| Br4 | 2 | 0.993 0.743 0.576 | 7 | 7.755 | -0.755 | 36.45 | 2.06 |
| O1 | 2 | 0.981 0.118 0.969 | 6 | 7.314 | -1.314 | 15.81 | 1.56 |
| O2 | 2 | 0.216 0.152 0.767 | 6 | 7.293 | -1.293 | 15.03 | 1.53 |
| O3 | 2 | 0.286 0.961 0.653 | 6 | 7.242 | -1.242 | 14.44 | 1.51 |
| O4 | 2 | 0.253 0.941 0.857 | 6 | 7.261 | -1.261 | 15.75 | 1.55 |
| O5 | 2 | 0.037 0.622 0.994 | 6 | 7.306 | -1.306 | 15.63 | 1.55 |
| O6 | 2 | 0.273 0.655 0.787 | 6 | 7.294 | -1.294 | 16.36 | 1.57 |
| O7 | 2 | 0.250 0.477 0.646 | 6 | 7.248 | -1.248 | 14.73 | 1.52 |
| O8 | 2 | 0.204 0.433 0.846 | 6 | 7.250 | -1.250 | 14.98 | 1.53 |
| O9 | 2 | 0.458 0.118 0.504 | 6 | 7.282 | -1.282 | 15.62 | 1.55 |
| O10 | 2 | 0.525 0.618 0.521 | 6 | 7.286 | -1.286 | 15.63 | 1.55 |

For an error bar the charges were found again in r²SCAN with lighter settings: 500 eV, a 2×1×1 mesh, a grid of 90×144×180 points and no rVV10.

```
* Integrated atomic properties
# Integrable properties 1 to 4
# Id   cp   ncp   Name  Z   mult     Volume            Pop             Lap          electrons
  1    1    1      O    8   --   1.06494928E+02  9.32194283E+00  1.57508433E-01  7.31507860E+00
  2    2    2      O    8   --   1.01008888E+02  9.31419902E+00 -9.93650488E-02  7.29001566E+00
  3    3    3      O    8   --   9.76099261E+01  9.14937465E+00 -1.51025992E-01  7.24348961E+00
  4    4    4      O    8   --   1.06098201E+02  9.19573329E+00 -5.06164579E-01  7.26048053E+00
  5    5    1      O    8   --   1.06494928E+02  9.32194283E+00  1.57508433E-01  7.31507860E+00
  6    6    5      O    8   --   1.05070793E+02  9.25326500E+00  7.42829955E-01  7.30523933E+00
  7    7    6      O    8   --   1.09986244E+02  9.21240450E+00  2.64485768E-03  7.29135985E+00
  8    8    7      O    8   --   9.95088519E+01  9.16547030E+00  1.20964963E-01  7.24952297E+00
  9    9    8      O    8   --   1.00858644E+02  9.16476783E+00 -3.94069216E-01  7.24938786E+00
  10   10   5      O    8   --   1.05070793E+02  9.25326500E+00  7.42829955E-01  7.30523933E+00
  11   11   9      O    8   --   1.04817961E+02  9.30186660E+00 -1.32160958E-01  7.27949990E+00
  12   12   4      O    8   --   1.06098201E+02  9.19573329E+00 -5.06164579E-01  7.26048053E+00
  13   13   2      O    8   --   1.01008888E+02  9.31419902E+00 -9.93650488E-02  7.29001566E+00
  14   14   3      O    8   --   9.76099261E+01  9.14937465E+00 -1.51025992E-01  7.24348961E+00
  15   15   9      O    8   --   1.04817961E+02  9.30186660E+00 -1.32160958E-01  7.27949990E+00
  16   16   10     O    8   --   1.05025006E+02  9.39052496E+00 -9.42880530E-02  7.28593828E+00
  17   17   8      O    8   --   1.00858644E+02  9.16476783E+00 -3.94069216E-01  7.24938786E+00
  18   18   6      O    8   --   1.09986244E+02  9.21240450E+00  2.64485772E-03  7.29135985E+00
  19   19   7      O    8   --   9.95088519E+01  9.16547030E+00  1.20964963E-01  7.24952297E+00
  20   20   10     O    8   --   1.05025006E+02  9.39052496E+00 -9.42880531E-02  7.28593828E+00
  21   21   11     Ca   20  --   8.63676509E+01  2.00773110E+01 -4.66435244E-02  8.41847265E+00
  22   22   12     Ca   20  --   9.00591188E+01  1.79591189E+01  1.67044999E-03  8.40439990E+00
  23   23   12     Ca   20  --   9.00591188E+01  1.79591189E+01  1.67044998E-03  8.40439990E+00
  24   24   11     Ca   20  --   8.63676509E+01  2.00773110E+01 -4.66435244E-02  8.41847265E+00
  25   25   13     Br   35  --   2.47901736E+02  3.41101478E+01 -6.90244830E-01  7.76126920E+00
  26   26   14     Br   35  --   2.41810682E+02  3.41261188E+01  2.35730666E-01  7.76656982E+00
  27   27   13     Br   35  --   2.47901736E+02  3.41101478E+01 -6.90244830E-01  7.76126920E+00
  28   28   15     Br   35  --   2.69602153E+02  3.50769392E+01  1.48990787E-01  7.79739752E+00
  29   29   16     Br   35  --   2.45843728E+02  3.43703321E+01 -9.19493510E-02  7.75961828E+00
  30   30   15     Br   35  --   2.69602153E+02  3.50769392E+01  1.48990787E-01  7.79739752E+00
  31   31   16     Br   35  --   2.45843728E+02  3.43703321E+01 -9.19493510E-02  7.75961828E+00
  32   32   14     Br   35  --   2.41810682E+02  3.41261188E+01  2.35730666E-01  7.76656982E+00
  33   33   17     Ba   56  --   1.74740547E+02  5.25871753E+01  4.31242837E-02  8.42867297E+00
  34   34   18     Ba   56  --   1.75992188E+02  5.27410466E+01  4.36860495E-01  8.41872340E+00
  35   35   18     Ba   56  --   1.75992188E+02  5.27410466E+01  4.36860495E-01  8.41872340E+00
  36   36   17     Ba   56  --   1.74740547E+02  5.25871753E+01  4.31242837E-02  8.42867297E+00
  37   37   19     Pb   82  --   1.83067548E+02  7.75374112E+01 -9.49083014E-02  1.48058460E+01
  38   38   20     Pb   82  --   1.79453114E+02  7.57626330E+01  2.40958772E-01  1.48175672E+01
  39   39   21     Pb   82  --   1.63121975E+02  7.75237360E+01  9.96033742E-02  1.47956282E+01
  40   40   21     Pb   82  --   1.63121975E+02  7.75237360E+01  9.96033742E-02  1.47956282E+01
  41   41   22     Pb   82  --   1.72733584E+02  7.37216887E+01  2.48927826E-01  1.47929712E+01
  42   42   23     Pb   82  --   1.85880794E+02  7.63641217E+01  3.88173646E-01  1.48317254E+01
  43   43   24     Pb   82  --   1.75474343E+02  9.16295240E+01 -1.38885940E-01  1.48096036E+01
  44   44   24     Pb   82  --   1.75474343E+02  9.16295240E+01 -1.38885940E-01  1.48096036E+01
  45   45   20     Pb   82  --   1.79453114E+02  7.57626330E+01  2.40958772E-01  1.48175672E+01
  46   46   19     Pb   82  --   1.83067548E+02  7.75374112E+01 -9.49083016E-02  1.48058460E+01
  47   47   25     Pb   82  --   1.86550314E+02  7.40223116E+01 -1.31746974E-01  1.48217405E+01
  48   48   25     Pb   82  --   1.86550314E+02  7.40223116E+01 -1.31746974E-01  1.48217405E+01
  49   49   23     Pb   82  --   1.85880794E+02  7.63641217E+01  3.88173646E-01  1.48317254E+01
  50   50   22     Pb   82  --   1.72733584E+02  7.37216887E+01  2.48927827E-01  1.47929712E+01
  51   51   26     Pb   82  --   1.72366706E+02  7.99263907E+01 -2.96535740E-01  1.47997831E+01
  52   52   26     Pb   82  --   1.72366706E+02  7.99263907E+01 -2.96535740E-01  1.47997831E+01
------------------------------------------------------------------------------------------------
  Sum                            7.97489125E+03  2.00001111E+03 -3.14410165E-11  5.12000003E+02
```

critic2 took 10.2 s, reading the grids included, with 16 threads (AMD EPYC).

Then they were found with those settings in the hybrid HSE06.

```
       N       E                     dE             d eps       ncg     rms          rms(c)
DAV:   1    -0.360221703917E+03   -0.36022E+03   -0.41158E+01  1576   0.608E+01    0.613E+00
DAV:   2    -0.359990633839E+03    0.23107E+00   -0.29135E+00  1936   0.103E+01    0.487E+00
DAV:   3    -0.359624458729E+03    0.36618E+00   -0.59332E-01  1832   0.703E+00    0.333E+00
DAV:   4    -0.359496748905E+03    0.12771E+00   -0.24054E-01  1728   0.421E+00    0.225E+00
DAV:   5    -0.359451601260E+03    0.45148E-01   -0.70607E-02  1384   0.233E+00    0.155E+00
DAV:   6    -0.359435881686E+03    0.15720E-01   -0.33181E-02  1448   0.132E+00    0.108E+00
DAV:   7    -0.359430231281E+03    0.56504E-02   -0.92288E-03  1160   0.820E-01    0.768E-01
DAV:   8    -0.359427949253E+03    0.22820E-02   -0.44467E-03   976   0.527E-01    0.555E-01
DAV:   9    -0.359426899607E+03    0.10496E-02   -0.14021E-03   672   0.363E-01    0.406E-01
DAV:  10    -0.359426402824E+03    0.49678E-03   -0.96243E-04   656   0.264E-01    0.295E-01
DAV:  11    -0.359426240569E+03    0.16225E-03   -0.11667E-03   624   0.176E-01    0.212E-01
DAV:  12    -0.359426203237E+03    0.37332E-04   -0.74681E-04   624   0.195E-01    0.162E-01
DAV:  13    -0.359426184201E+03    0.19036E-04   -0.47059E-04   624   0.159E-01    0.116E-01
DAV:  14    -0.359426205849E+03   -0.21648E-04   -0.47963E-04   624   0.127E-01
   1 F= -.35942621E+03 E0= -.35942621E+03  d E =-.341988E-25
```

```
* Integrated atomic properties
# Integrable properties 1 to 4
# Id   cp   ncp   Name  Z   mult     Volume            Pop             Lap          electrons
  1    1    1      O    8   --   1.07518879E+02  9.34900582E+00  1.47607000E-01  7.34157012E+00
  2    2    2      O    8   --   1.01960311E+02  9.34076677E+00 -8.55774600E-02  7.31595144E+00
  3    3    3      O    8   --   9.89158535E+01  9.17906133E+00 -1.11661267E-01  7.27249608E+00
  4    4    4      O    8   --   1.07299361E+02  9.22508946E+00 -4.79827800E-01  7.28931296E+00
  5    5    1      O    8   --   1.07518882E+02  9.34900582E+00  1.47606565E-01  7.34157021E+00
  6    6    5      O    8   --   1.06073844E+02  9.27976059E+00  7.69099098E-01  7.33118680E+00
  7    7    6      O    8   --   1.10928173E+02  9.23854957E+00 -3.25096148E-03  7.31691552E+00
  8    8    7      O    8   --   1.00720868E+02  9.19426433E+00 -3.11590664E-02  7.27760550E+00
  9    9    8      O    8   --   1.02119282E+02  9.19482729E+00 -1.01360202E+00  7.27889784E+00
  10   10   5      O    8   --   1.06073848E+02  9.27976070E+00  7.69098703E-01  7.33118684E+00
  11   11   9      O    8   --   1.05919996E+02  9.32827979E+00 -1.24925638E-01  7.30528474E+00
  12   12   4      O    8   --   1.07299367E+02  9.22508944E+00 -4.79827929E-01  7.28931300E+00
  13   13   2      O    8   --   1.01960320E+02  9.34076678E+00 -8.55773312E-02  7.31595155E+00
  14   14   3      O    8   --   9.89158619E+01  9.17906135E+00 -1.11660941E-01  7.27249625E+00
  15   15   9      O    8   --   1.05920000E+02  9.32827995E+00 -1.24925482E-01  7.30528478E+00
  16   16   10     O    8   --   1.06113841E+02  9.41718195E+00 -9.35987942E-02  7.31189509E+00
  17   17   8      O    8   --   1.02119285E+02  9.19482731E+00 -1.01360843E+00  7.27889780E+00
  18   18   6      O    8   --   1.10928184E+02  9.23854983E+00 -3.25116321E-03  7.31691569E+00
  19   19   7      O    8   --   1.00720873E+02  9.19426433E+00 -3.11601086E-02  7.27760541E+00
  20   20   10     O    8   --   1.06113839E+02  9.41718185E+00 -9.36008541E-02  7.31189501E+00
  21   21   11     Ca   20  --   8.60659628E+01  2.00634765E+01 -4.61244674E-02  8.40477119E+00
  22   22   12     Ca   20  --   8.97349486E+01  1.79444559E+01  6.23777031E-03  8.39007239E+00
  23   23   12     Ca   20  --   8.97349477E+01  1.79444558E+01  6.23770518E-03  8.39007238E+00
  24   24   11     Ca   20  --   8.60659651E+01  2.00634768E+01 -4.61244877E-02  8.40477130E+00
  25   25   13     Br   35  --   2.49000974E+02  3.41226332E+01 -7.52820821E-01  7.77408773E+00
  26   26   14     Br   35  --   2.42891964E+02  3.41382235E+01  2.20858679E-01  7.77891879E+00
  27   27   13     Br   35  --   2.49000968E+02  3.41226336E+01 -7.52820111E-01  7.77408747E+00
  28   28   15     Br   35  --   2.70862156E+02  3.50890135E+01  1.00706302E-01  7.81020727E+00
  29   29   16     Br   35  --   2.47112490E+02  3.43819848E+01 -9.90524612E-02  7.77169146E+00
  30   30   15     Br   35  --   2.70862184E+02  3.50890134E+01  1.00704363E-01  7.81020768E+00
  31   31   16     Br   35  --   2.47112492E+02  3.43819846E+01 -9.90507897E-02  7.77169163E+00
  32   32   14     Br   35  --   2.42891963E+02  3.41382237E+01  2.20858598E-01  7.77891873E+00
  33   33   17     Ba   56  --   1.74007622E+02  5.25740369E+01  7.31210813E-02  8.41590562E+00
  34   34   18     Ba   56  --   1.75284529E+02  5.27278981E+01  4.10663958E-01  8.40603640E+00
  35   35   18     Ba   56  --   1.75284526E+02  5.27278983E+01  4.10663434E-01  8.40603641E+00
  36   36   17     Ba   56  --   1.74007632E+02  5.25740366E+01  7.31211138E-02  8.41590583E+00
  37   37   19     Pb   82  --   1.81215391E+02  7.75019412E+01 -1.73413816E-02  1.47707635E+01
  38   38   20     Pb   82  --   1.77674856E+02  7.57270435E+01  2.13061536E-01  1.47822354E+01
  39   39   21     Pb   82  --   1.61421104E+02  7.74910104E+01  8.27588690E-02  1.47629861E+01
  40   40   21     Pb   82  --   1.61421108E+02  7.74910109E+01  8.27601819E-02  1.47629859E+01
  41   41   22     Pb   82  --   1.70996523E+02  7.36878424E+01  1.87430043E-01  1.47591118E+01
  42   42   23     Pb   82  --   1.84070039E+02  7.63285500E+01  3.53700462E-01  1.47963531E+01
  43   43   24     Pb   82  --   1.73888705E+02  9.15965736E+01  5.69492337E-01  1.47778373E+01
  44   44   24     Pb   82  --   1.73888692E+02  9.15965747E+01  5.69469105E-01  1.47778371E+01
  45   45   20     Pb   82  --   1.77674849E+02  7.57270430E+01  2.13059974E-01  1.47822355E+01
  46   46   19     Pb   82  --   1.81215379E+02  7.75019394E+01 -1.73400612E-02  1.47707634E+01
  47   47   25     Pb   82  --   1.84983792E+02  7.39905771E+01 -2.20083650E-01  1.47903194E+01
  48   48   25     Pb   82  --   1.84983804E+02  7.39905757E+01 -2.20081489E-01  1.47903195E+01
  49   49   23     Pb   82  --   1.84070011E+02  7.63285502E+01  3.53705434E-01  1.47963531E+01
  50   50   22     Pb   82  --   1.70996539E+02  7.36878424E+01  1.87428883E-01  1.47591121E+01
  51   51   26     Pb   82  --   1.70664117E+02  7.98938851E+01 -5.57089269E-02  1.47675868E+01
  52   52   26     Pb   82  --   1.70664146E+02  7.98938853E+01 -5.56873071E-02  1.47675876E+01
------------------------------------------------------------------------------------------------
  Sum                            7.97489125E+03  2.00001186E+03 -1.81737611E-11  5.12000003E+02
```

The error bar is the root of the sum of the squares of the two changes in each element's mean. It covers the settings and the choice between these two functionals, and not the choice of how to divide space.

| Element | First run (e) | Lighter settings (e) | HSE06 (e) | ± |
| --- | --- | --- | --- | --- |
| Ba | +1.574 | +1.576 | +1.589 | 0.013 |
| Ca | +1.587 | +1.589 | +1.603 | 0.014 |
| Pb | +1.190 | +1.191 | +1.224 | 0.033 |
| Br | -0.767 | -0.771 | -0.784 | 0.013 |
| O | -1.278 | -1.277 | -1.304 | 0.027 |

Hirshfeld's rule divides space otherwise. It shares the density at each point among the atoms in proportion to their free, neutral densities, and usually gives smaller charges. Here it was applied to the smooth valence density of the first run.

```
* Integrated atomic properties
# Integrable properties 1 to 4
# Id   cp   ncp   Name  Z   mult     Volume            Pop             Lap          electrons
  1    1    1      O    8   --   6.09482339E+01  8.42045031E+00 -2.42581128E+00  6.40823593E+00
  2    2    2      O    8   --   6.04380324E+01  8.38010512E+00 -2.37335184E+00  6.42468232E+00
  3    3    3      O    8   --   5.90659678E+01  8.35013664E+00 -2.37934479E+00  6.38348423E+00
  4    4    4      O    8   --   6.05121795E+01  8.34468248E+00 -2.40429529E+00  6.37522241E+00
  5    5    1      O    8   --   6.09482339E+01  8.42045031E+00 -2.42581128E+00  6.40823593E+00
  6    6    5      O    8   --   6.05369277E+01  8.44843338E+00 -2.42169662E+00  6.40458673E+00
  7    7    6      O    8   --   6.27321186E+01  8.41436884E+00 -2.36419120E+00  6.42139137E+00
  8    8    7      O    8   --   5.94160102E+01  8.46074479E+00 -2.40410937E+00  6.38479612E+00
  9    9    8      O    8   --   5.93820626E+01  8.37841772E+00 -2.39397159E+00  6.37276780E+00
  10   10   5      O    8   --   6.05369277E+01  8.44843338E+00 -2.42169662E+00  6.40458673E+00
  11   11   9      O    8   --   6.17829354E+01  8.45175908E+00 -2.38067919E+00  6.42326029E+00
  12   12   4      O    8   --   6.05121795E+01  8.34468248E+00 -2.40429529E+00  6.37522241E+00
  13   13   2      O    8   --   6.04380324E+01  8.38010512E+00 -2.37335184E+00  6.42468232E+00
  14   14   3      O    8   --   5.90659678E+01  8.35013664E+00 -2.37934479E+00  6.38348423E+00
  15   15   9      O    8   --   6.17829354E+01  8.45175908E+00 -2.38067919E+00  6.42326029E+00
  16   16   10     O    8   --   6.18148941E+01  8.38916359E+00 -2.37500208E+00  6.42694502E+00
  17   17   8      O    8   --   5.93820626E+01  8.37841772E+00 -2.39397159E+00  6.37276780E+00
  18   18   6      O    8   --   6.27321186E+01  8.41436884E+00 -2.36419120E+00  6.42139137E+00
  19   19   7      O    8   --   5.94160102E+01  8.46074479E+00 -2.40410937E+00  6.38479612E+00
  20   20   10     O    8   --   6.18148941E+01  8.38916359E+00 -2.37500208E+00  6.42694502E+00
  21   21   11     Ca   20  --   1.86094996E+02  2.00224848E+01  3.50158765E+00  9.74905086E+00
  22   22   12     Ca   20  --   1.91723040E+02  1.98825157E+01  3.47332521E+00  9.71955760E+00
  23   23   12     Ca   20  --   1.91723040E+02  1.98825157E+01  3.47332521E+00  9.71955760E+00
  24   24   11     Ca   20  --   1.86094996E+02  2.00224848E+01  3.50158765E+00  9.74905086E+00
  25   25   13     Br   35  --   1.81512167E+02  3.37808766E+01 -1.35768785E+00  7.11485197E+00
  26   26   14     Br   35  --   1.79957858E+02  3.42448098E+01 -1.36904080E+00  7.13521580E+00
  27   27   13     Br   35  --   1.81512167E+02  3.37808766E+01 -1.35768785E+00  7.11485197E+00
  28   28   15     Br   35  --   1.92655918E+02  3.46626484E+01 -1.40357288E+00  7.14309333E+00
  29   29   16     Br   35  --   1.81240150E+02  3.38504322E+01 -1.41570465E+00  7.12187131E+00
  30   30   15     Br   35  --   1.92655918E+02  3.46626484E+01 -1.40357288E+00  7.14309333E+00
  31   31   16     Br   35  --   1.81240150E+02  3.38504322E+01 -1.41570465E+00  7.12187131E+00
  32   32   14     Br   35  --   1.79957858E+02  3.42448098E+01 -1.36904080E+00  7.13521580E+00
  33   33   17     Ba   56  --   2.77656053E+02  6.62670739E+01  3.80523184E+00  9.71880194E+00
  34   34   18     Ba   56  --   2.80129536E+02  5.31863067E+01  3.82023156E+00  9.70915050E+00
  35   35   18     Ba   56  --   2.80129536E+02  5.31863067E+01  3.82023156E+00  9.70915050E+00
  36   36   17     Ba   56  --   2.77656053E+02  6.62670739E+01  3.80523184E+00  9.71880194E+00
  37   37   19     Pb   82  --   2.18052845E+02  8.10687858E+01  1.83488189E+00  1.55528392E+01
  38   38   20     Pb   82  --   2.14605581E+02  7.49845063E+01  1.80378224E+00  1.55623027E+01
  39   39   21     Pb   82  --   2.01984408E+02  8.01287233E+01  1.93737473E+00  1.55841158E+01
  40   40   21     Pb   82  --   2.01984408E+02  8.01287233E+01  1.93737473E+00  1.55841158E+01
  41   41   22     Pb   82  --   2.11901147E+02  7.55478621E+01  1.87471003E+00  1.55618405E+01
  42   42   23     Pb   82  --   2.19896685E+02  9.25678327E+01  1.78341057E+00  1.55629339E+01
  43   43   24     Pb   82  --   2.11716861E+02  7.90846374E+01  1.91424626E+00  1.55774914E+01
  44   44   24     Pb   82  --   2.11716861E+02  7.90846374E+01  1.91424626E+00  1.55774914E+01
  45   45   20     Pb   82  --   2.14605581E+02  7.49845063E+01  1.80378224E+00  1.55623027E+01
  46   46   19     Pb   82  --   2.18052845E+02  8.10687858E+01  1.83488189E+00  1.55528392E+01
  47   47   25     Pb   82  --   2.20416221E+02  7.44045712E+01  1.83501015E+00  1.55786766E+01
  48   48   25     Pb   82  --   2.20416221E+02  7.44045712E+01  1.83501015E+00  1.55786766E+01
  49   49   23     Pb   82  --   2.19896685E+02  9.25678327E+01  1.78341057E+00  1.55629339E+01
  50   50   22     Pb   82  --   2.11901147E+02  7.55478621E+01  1.87471003E+00  1.55618405E+01
  51   51   26     Pb   82  --   2.11272797E+02  7.56370683E+01  1.88466730E+00  1.55828359E+01
  52   52   26     Pb   82  --   2.11272797E+02  7.56370683E+01  1.88466730E+00  1.55828359E+01
------------------------------------------------------------------------------------------------
  Sum                            7.97489125E+03  2.02671879E+03  1.42581502E-10  5.12000003E+02
```

critic2 took 36.9 s, reading the grids included, with 16 threads (Intel(R) Xeon(R) Processor).

| Element | Valence | Mean N | Hirshfeld charge (e) | Bader charge (e) |
| --- | --- | --- | --- | --- |
| Ba | 10 | 9.714 | +0.286 | +1.574 |
| Ca | 10 | 9.734 | +0.266 | +1.587 |
| Pb | 16 | 15.570 | +0.430 | +1.190 |
| Br | 7 | 7.129 | -0.129 | -0.767 |
| O | 6 | 6.403 | -0.403 | -1.278 |

The nominal charges are oxidation states that were assumed with the composition, and not calculated, so they need not be this structure's. Against them the mean Bader charges are Ba +1.57 for +2 (79%), Ca +1.59 for +2 (79%), Pb +1.19 for +2 (60%), Br -0.77 for -1 (77%) and O -1.28 for -2 (64%).

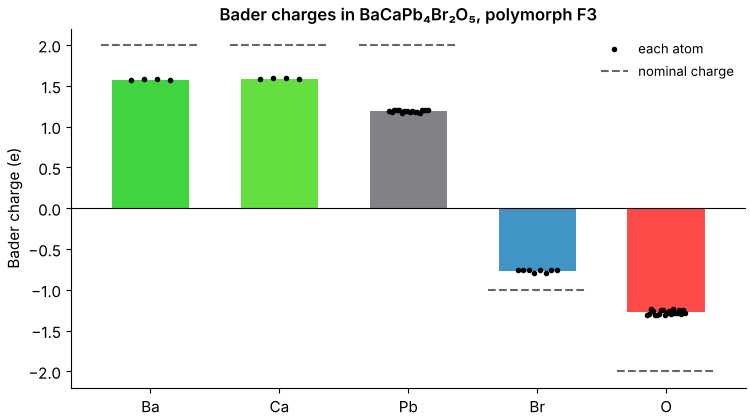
The Bader charge of each atom (dots) and each element's mean (bars), with the assumed nominal charges (dashed).

Neighbours are pairs with no third atom in the sphere that they span, and within 1.2 times either atom's nearest distance, with each distance scaled by the two covalent radii. A contact with under a fifth of the density of the densest one between the same elements is left out, as is one whose line dips twice. Along each pair's straight line the density of all electrons was interpolated, and its least value found. That lies close to the bond critical point of an unbent bond. It is low where closed shells touch, and higher where electrons are shared. Its place divides the distance into two radii.

| Pair | Distance (Å) | In the cell | Least density (e/Å³) | First radius (Å) | Second radius (Å) |
| --- | --- | --- | --- | --- | --- |
| Pb8–O10 | 2.197 | 2 | 0.588 | 1.16 | 1.03 |
| Pb7–O9 | 2.201 | 2 | 0.584 | 1.17 | 1.03 |
| Pb2–O2 | 2.204 | 2 | 0.585 | 1.17 | 1.04 |
| Pb6–O5 | 2.228 | 2 | 0.552 | 1.18 | 1.05 |
| Pb3–O1 | 2.233 | 2 | 0.545 | 1.18 | 1.05 |
| Pb5–O8 | 2.236 | 2 | 0.543 | 1.19 | 1.05 |
| Pb7–O9 | 2.238 | 2 | 0.536 | 1.19 | 1.05 |
| Pb1–O3 | 2.241 | 2 | 0.534 | 1.19 | 1.05 |
| Pb5–O6 | 2.244 | 2 | 0.535 | 1.19 | 1.05 |
| Pb6–O5 | 2.255 | 2 | 0.517 | 1.20 | 1.06 |
| Pb7–O3 | 2.256 | 2 | 0.506 | 1.20 | 1.06 |
| Pb4–O6 | 2.260 | 2 | 0.519 | 1.20 | 1.06 |
| Pb8–O10 | 2.265 | 2 | 0.506 | 1.20 | 1.06 |
| Pb4–O7 | 2.268 | 2 | 0.504 | 1.20 | 1.07 |
| Pb1–O2 | 2.279 | 2 | 0.494 | 1.21 | 1.07 |
| Pb6–O8 | 2.287 | 2 | 0.481 | 1.21 | 1.07 |
| Pb3–O1 | 2.289 | 2 | 0.480 | 1.21 | 1.08 |
| Pb8–O7 | 2.295 | 2 | 0.463 | 1.22 | 1.08 |
| Pb2–O4 | 2.300 | 2 | 0.472 | 1.22 | 1.08 |
| Pb5–O7 | 2.300 | 2 | 0.466 | 1.22 | 1.08 |
| Pb1–O4 | 2.318 | 2 | 0.452 | 1.23 | 1.09 |
| Pb3–O4 | 2.329 | 2 | 0.439 | 1.23 | 1.09 |
| Pb2–O3 | 2.364 | 2 | 0.404 | 1.25 | 1.11 |
| Pb4–O8 | 2.407 | 2 | 0.371 | 1.28 | 1.13 |
| Ca2–O2 | 2.273 | 2 | 0.327 | 1.14 | 1.14 |
| Ca1–O6 | 2.282 | 2 | 0.318 | 1.14 | 1.14 |
| Ca2–O1 | 2.304 | 2 | 0.301 | 1.15 | 1.15 |
| Ca1–O5 | 2.321 | 2 | 0.289 | 1.16 | 1.16 |
| Ca2–O8 | 2.367 | 2 | 0.259 | 1.18 | 1.18 |
| Ca1–O4 | 2.377 | 2 | 0.253 | 1.19 | 1.19 |
| Ca2–O5 | 2.401 | 2 | 0.245 | 1.20 | 1.20 |
| Ca1–O1 | 2.437 | 2 | 0.227 | 1.22 | 1.22 |
| Ba1–O10 | 2.551 | 2 | 0.300 | 1.38 | 1.17 |
| Ba2–O9 | 2.580 | 2 | 0.282 | 1.39 | 1.19 |
| Ba2–O2 | 2.644 | 2 | 0.250 | 1.43 | 1.22 |
| Ba2–O7 | 2.668 | 2 | 0.237 | 1.44 | 1.23 |
| Ba1–O9 | 2.680 | 2 | 0.232 | 1.45 | 1.23 |
| Ba1–O3 | 2.694 | 2 | 0.224 | 1.45 | 1.24 |
| Ba2–O10 | 2.718 | 2 | 0.215 | 1.47 | 1.25 |
| Ba1–O6 | 2.719 | 2 | 0.214 | 1.47 | 1.25 |
| Pb4–Pb5 | 3.127 | 2 | 0.154 | 1.56 | 1.56 |
| Pb1–Pb2 | 3.137 | 2 | 0.152 | 1.57 | 1.57 |
| Pb2–Pb3 | 3.669 | 2 | 0.079 | 1.80 | 1.87 |
| Pb3–Pb3 | 3.678 | 1 | 0.080 | 1.84 | 1.84 |
| Ca1–Br2 | 2.965 | 2 | 0.136 | 1.30 | 1.66 |
| Ca1–Br1 | 2.967 | 2 | 0.139 | 1.31 | 1.66 |
| Ca2–Br3 | 3.049 | 2 | 0.117 | 1.34 | 1.71 |
| Ca2–Br1 | 3.313 | 2 | 0.064 | 1.46 | 1.86 |
| Pb4–Br4 | 3.395 | 2 | 0.101 | 1.66 | 1.73 |
| Ba1–Br2 | 3.240 | 2 | 0.140 | 1.59 | 1.65 |
| Ba2–Br4 | 3.265 | 2 | 0.134 | 1.60 | 1.67 |
| Ba1–Br4 | 3.386 | 2 | 0.105 | 1.66 | 1.73 |
| Ba2–Br3 | 3.630 | 2 | 0.066 | 1.78 | 1.85 |
| Ba2–Br3 | 3.696 | 2 | 0.059 | 1.81 | 1.88 |
| Ba1–Br4 | 3.854 | 2 | 0.042 | 1.89 | 1.97 |

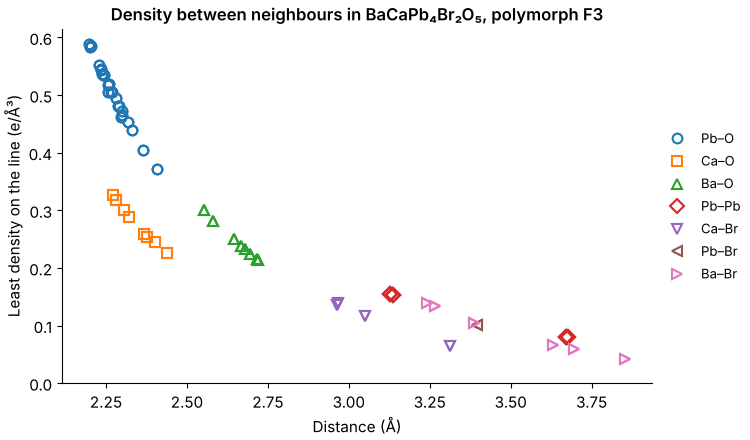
The least electron density on the straight line between each pair of neighbours, against their distance.

This is the density in e/Å³ along the densest contact of each pair of elements, against the share of the way from the first atom to the second.

| Share | Pb–O, 2.20 Å | Ca–O, 2.27 Å | Ba–O, 2.55 Å | Pb–Pb, 3.13 Å | Ca–Br, 2.97 Å | Pb–Br, 3.39 Å | Ba–Br, 3.24 Å |
| --- | --- | --- | --- | --- | --- | --- | --- |
| 0.15 | 50.5 | 7.83 | 31.4 | 16.8 | 5.44 | 13.1 | 12 |
| 0.20 | 20.2 | 5.3 | 9.48 | 6.31 | 3.25 | 4.46 | 3.25 |
| 0.25 | 10.3 | 3.6 | 3.44 | 2.29 | 1.53 | 1.59 | 1.62 |
| 0.30 | 5.04 | 2.1 | 1.88 | 0.919 | 0.663 | 0.654 | 0.914 |
| 0.35 | 2.48 | 1.14 | 1.19 | 0.432 | 0.295 | 0.308 | 0.489 |
| 0.40 | 1.31 | 0.625 | 0.746 | 0.245 | 0.164 | 0.166 | 0.263 |
| 0.45 | 0.805 | 0.391 | 0.473 | 0.172 | 0.139 | 0.111 | 0.162 |
| 0.50 | 0.614 | 0.327 | 0.334 | 0.154 | 0.17 | 0.102 | 0.14 |
| 0.55 | 0.599 | 0.375 | 0.302 | 0.172 | 0.246 | 0.131 | 0.174 |
| 0.60 | 0.719 | 0.527 | 0.367 | 0.244 | 0.377 | 0.203 | 0.263 |
| 0.65 | 1.01 | 0.826 | 0.548 | 0.429 | 0.589 | 0.341 | 0.427 |
| 0.70 | 1.54 | 1.36 | 0.924 | 0.914 | 0.912 | 0.588 | 0.705 |
| 0.75 | 2.42 | 2.27 | 1.65 | 2.29 | 1.4 | 0.991 | 1.14 |
| 0.80 | 3.8 | 3.74 | 2.93 | 6.31 | 2.53 | 1.69 | 1.93 |
| 0.85 | 5.66 | 5.79 | 4.99 | 16.8 | 9.14 | 4.72 | 5.91 |

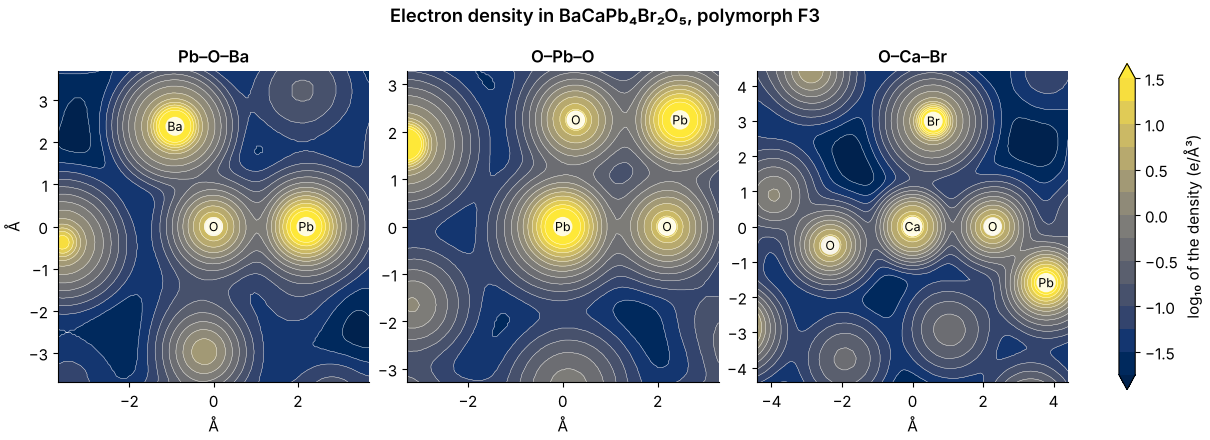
The density of all electrons in planes through Pb–O–Ba, O–Pb–O and O–Ca–Br, with contours a quarter of a decade apart. Atoms within 0.35 Å of a plane are labelled.

The electron localisation function, ELF, is near 1 where electrons pair, 0.5 in a uniform gas, and near 0 between closed shells. It was found from the smooth valence orbitals on a grid of 42×80×84 points, so it is only qualitative near a nucleus, and means nothing inside the cores. These are its values along the same lines.

| Share | Pb–O | Ca–O | Ba–O | Pb–Pb | Ca–Br | Pb–Br | Ba–Br |
| --- | --- | --- | --- | --- | --- | --- | --- |
| 0.25 | 0.17 | 0.86 | 0.85 | 0.25 | 0.84 | 0.36 | 0.88 |
| 0.30 | 0.16 | 0.84 | 0.88 | 0.33 | 0.66 | 0.44 | 0.85 |
| 0.35 | 0.23 | 0.71 | 0.85 | 0.26 | 0.26 | 0.36 | 0.72 |
| 0.40 | 0.31 | 0.38 | 0.74 | 0.13 | 0.06 | 0.21 | 0.38 |
| 0.45 | 0.30 | 0.13 | 0.45 | 0.08 | 0.07 | 0.10 | 0.11 |
| 0.50 | 0.26 | 0.10 | 0.18 | 0.07 | 0.31 | 0.10 | 0.10 |
| 0.55 | 0.30 | 0.23 | 0.14 | 0.08 | 0.67 | 0.29 | 0.29 |
| 0.60 | 0.49 | 0.54 | 0.29 | 0.13 | 0.82 | 0.61 | 0.65 |
| 0.65 | 0.70 | 0.77 | 0.58 | 0.25 | 0.87 | 0.79 | 0.82 |
| 0.70 | 0.80 | 0.85 | 0.79 | 0.33 | 0.88 | 0.86 | 0.87 |
| 0.75 | 0.81 | 0.86 | 0.85 | 0.24 | 0.88 | 0.88 | 0.88 |

| Pair | Mean ELF where the density is least |
| --- | --- |
| Pb–O | 0.23 |
| Ca–O | 0.08 |
| Ba–O | 0.11 |
| Pb–Pb | 0.08 |
| Ca–Br | 0.05 |
| Pb–Br | 0.09 |
| Ba–Br | 0.06 |

Its maxima above 0.6 that lie over 0.45 Å from every nucleus mark bonding pairs, lone pairs, or the closed outer shell of an anion or a cation. One this close to a heavy atom can lie inside its core. In a void with almost no density the function is unreliable. Those over 0.5 Å beyond the nearest atom's covalent radius aren't listed. This is the highest beside each site.

| Nearest site | ELF | Fractional position | Distance (Å) | Next nearest | Its distance (Å) |
| --- | --- | --- | --- | --- | --- |
| Ba2 | 0.92 | 0.238 0.200 0.607 | 0.85 | O2 | 2.33 |
| Ba1 | 0.92 | 0.571 0.200 0.298 | 0.86 | O3 | 2.34 |
| Br1 | 0.89 | 0.548 0.275 0.893 | 0.84 | O8 | 3.16 |
| Br2 | 0.89 | 0.286 0.262 0.131 | 0.83 | Br1 | 3.08 |
| Br3 | 0.89 | 0.143 0.750 0.345 | 0.80 | Ba2 | 3.09 |
| Br4 | 0.89 | 0.952 0.788 0.619 | 0.85 | Pb1 | 3.10 |
| Ca2 | 0.88 | 0.119 0.262 0.905 | 0.60 | O1 | 2.22 |
| Ca1 | 0.87 | 0.095 0.762 0.881 | 0.64 | O6 | 2.23 |
| O8 | 0.87 | 0.190 0.388 0.845 | 0.57 | Ca2 | 1.84 |
| O3 | 0.87 | 0.286 0.912 0.655 | 0.60 | Ba1 | 2.18 |
| O7 | 0.87 | 0.238 0.425 0.643 | 0.64 | Ba2 | 2.06 |
| O4 | 0.87 | 0.738 0.112 0.143 | 0.66 | Ca1 | 1.81 |
| O5 | 0.86 | 0.952 0.362 0.048 | 0.62 | Ca1 | 1.88 |
| O2 | 0.86 | 0.214 0.162 0.810 | 0.61 | Ca2 | 1.85 |
| O6 | 0.86 | 0.286 0.675 0.750 | 0.58 | Ba1 | 2.18 |
| O9 | 0.86 | 0.452 0.150 0.536 | 0.59 | Ba2 | 2.05 |
| O1 | 0.86 | 0.000 0.125 0.929 | 0.58 | Ca2 | 1.91 |
| O10 | 0.86 | 0.524 0.638 0.560 | 0.58 | Ba1 | 2.04 |
| Pb7 | 0.62 | 0.095 0.938 0.429 | 1.50 | Pb1 | 2.69 |

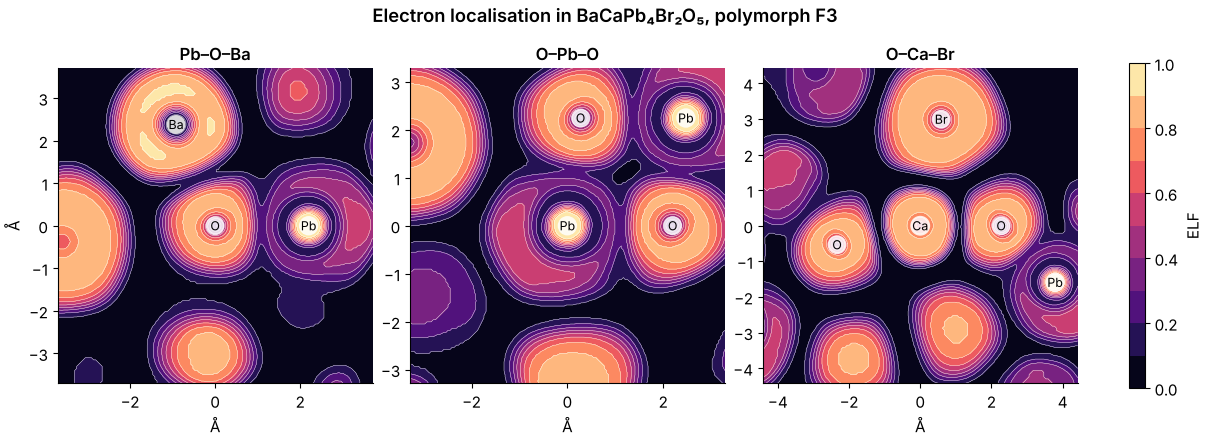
The electron localisation function of the valence electrons in planes through Pb–O–Ba, O–Pb–O and O–Ca–Br. Atoms within 0.35 Å of a plane are labelled, and values inside their cores mean nothing. Any specks or ragged edges where the density is low are numerical noise.

VASP averages an electron's electrostatic energy in the smooth density over a small sphere round each nucleus. Between atoms of one element, a lower energy tends to bind the core electrons more tightly. It isn't a core level, which also feels exchange and correlation, and the true shape of the atom's own shells inside its sphere. So calculated core levels can split by more or less. These are VASP's values in eV, with the atoms in order of atomic number.

```
 average (electrostatic) potential at core
       1-120.2860       2-120.2591       3-120.5789       4-120.6663       5-120.2860
       6-120.3440       7-120.2283       8-120.5948       9-120.7043      10-120.3440
      11-120.1822      12-120.6663      13-120.2591      14-120.5789      15-120.1822
      16-120.0721      17-120.7043      18-120.2283      19-120.5948      20-120.0721
      21 -99.6579      22 -99.8316      23 -99.8316      24 -99.6579      25 -67.0103
      26 -67.0409      27 -67.0103      28 -67.0251      29 -67.0794      30 -67.0251
      31 -67.0794      32 -67.0409      33 -88.7049      34 -88.7433      35 -88.7433
      36 -88.7049      37 -58.0255      38 -58.1447      39 -57.8773      40 -57.8773
      41 -58.0100      42 -58.1439      43 -57.9725      44 -57.9725      45 -58.1447
      46 -58.0255      47 -57.7972      48 -57.7972      49 -58.1439      50 -58.0100
      51 -57.6707      52 -57.6707
```

| Site | Energy at the core (eV) | Below the element's mean (eV) | Madelung potential of the Bader charges (V) | Of the nominal charges (V) |
| --- | --- | --- | --- | --- |
| Ba1 | -88.705 | -0.02 | -13.58 | -18.76 |
| Ba2 | -88.743 | +0.02 | -13.66 | -18.85 |
| Ca1 | -99.658 | -0.09 | -16.01 | -22.22 |
| Ca2 | -99.832 | +0.09 | -16.05 | -22.23 |
| Pb1 | -58.026 | +0.07 | -11.42 | -18.56 |
| Pb2 | -58.145 | +0.19 | -11.20 | -18.28 |
| Pb3 | -57.877 | -0.08 | -11.57 | -18.47 |
| Pb4 | -58.010 | +0.05 | -11.55 | -18.55 |
| Pb5 | -58.144 | +0.19 | -11.07 | -18.24 |
| Pb6 | -57.972 | +0.02 | -11.48 | -18.53 |
| Pb7 | -57.797 | -0.16 | -11.84 | -19.45 |
| Pb8 | -57.671 | -0.28 | -12.12 | -19.63 |
| Br1 | -67.010 | -0.03 | +5.36 | +7.15 |
| Br2 | -67.041 | 0.00 | +6.05 | +8.14 |
| Br3 | -67.025 | -0.01 | +6.04 | +7.85 |
| Br4 | -67.079 | +0.04 | +5.34 | +7.07 |
| O1 | -120.286 | -0.11 | +12.72 | +18.72 |
| O2 | -120.259 | -0.13 | +12.20 | +18.15 |
| O3 | -120.579 | +0.19 | +10.97 | +17.69 |
| O4 | -120.666 | +0.27 | +11.72 | +18.46 |
| O5 | -120.344 | -0.05 | +12.54 | +18.54 |
| O6 | -120.228 | -0.16 | +12.04 | +18.00 |
| O7 | -120.595 | +0.20 | +11.27 | +18.03 |
| O8 | -120.704 | +0.31 | +11.42 | +18.10 |
| O9 | -120.182 | -0.21 | +11.48 | +17.39 |
| O10 | -120.072 | -0.32 | +11.51 | +17.31 |

The Madelung potentials are Ewald sums over point charges at the other nuclei. A higher one binds electrons more tightly, but it leaves out the atom's own charge and the shapes of its neighbours, so it need not follow small shifts. Their energy, E = ½ Σ qV, is -7.15 eV per atom with the Bader charges and -16.43 with the nominal ones.

## Thermal expansion and heat capacity of polymorph F3

The phonons here are calculated in the learned interatomic potential that was used for the structure search.

A harmonic crystal doesn't expand. A real one does because its frequencies change with strain, so that straining it can lower the phonons' free energy at the cost of some elastic energy. Two routes are taken. The first expands to first order about the static structure, which gives every direction. The second finds the least of the free energy over several volumes, which also gives the bulk modulus against temperature, but it keeps the static shape of the cell at each volume. Neither includes the change of frequency that the phonons' own amplitudes bring.

Polymorph F3's values are those of ordering F3-1 (P-1, 52 atoms) alone. It stands for 100% of the weight at 300 K, which is its own and that of any other orderings that weren't calculated and are assigned to it. It is periodic, so disorder among the sites isn't included.

### Polymorph F3

The ordering (P-1, 52 atoms) was taken from DFT and relaxed again in the learned potential, since phonons need a structure at rest in the forces that are used. Its volume went from 22.726 to 22.513 Å³ per atom, a change of −0.9%, and the furthest that an atom moved within the cell was 0.080 Å. The conventional cell is then a = 6.868, b = 12.224 and c = 13.954 Å, with α = 91.7°, β = 91.3° and γ = 90.4°.

The force constants come from moving each of the 52 atoms of the primitive cell by ±0.02 Å along three axes, in a supercell of 1872 atoms whose shortest repeat is 36.9 Å. On a mesh of 10×6×6 wave vectors, which avoids Γ, the frequencies reach 16.25 THz and average 6.02 THz. The lowest is 0.12 THz, so none is imaginary.

The mesh's modes are spread as follows, per atom of the crystal. Each mode is divided among the elements by their shares of its kinetic energy.

| Frequency (THz) | All | O | Ca | Br | Ba | Pb |
| --- | --- | --- | --- | --- | --- | --- |
| 0.00 to 0.54 | 0.0132 | 0.0008 | 0.0004 | 0.0016 | 0.0017 | 0.0088 |
| 0.54 to 1.08 | 0.1272 | 0.0065 | 0.0026 | 0.0186 | 0.0196 | 0.0799 |
| 1.08 to 1.63 | 0.3020 | 0.0132 | 0.0049 | 0.0674 | 0.0305 | 0.1861 |
| 1.63 to 2.17 | 0.4083 | 0.0117 | 0.0047 | 0.1346 | 0.0313 | 0.2261 |
| 2.17 to 2.71 | 0.3033 | 0.0065 | 0.0043 | 0.1205 | 0.0297 | 0.1422 |
| 2.71 to 3.25 | 0.1190 | 0.0023 | 0.0022 | 0.0499 | 0.0167 | 0.0479 |
| 3.25 to 3.79 | 0.1286 | 0.0024 | 0.0030 | 0.0414 | 0.0503 | 0.0316 |
| 3.79 to 4.33 | 0.1284 | 0.0030 | 0.0219 | 0.0174 | 0.0300 | 0.0562 |
| 4.33 to 4.88 | 0.1194 | 0.0053 | 0.0207 | 0.0025 | 0.0103 | 0.0807 |
| 4.88 to 5.42 | 0.0426 | 0.0059 | 0.0144 | 0.0003 | 0.0041 | 0.0179 |
| 5.42 to 5.96 | 0.0385 | 0.0017 | 0.0303 | 0.0050 | 0.0001 | 0.0014 |
| 5.96 to 6.50 | 0.0098 | 0.0078 | 0.0009 | 0.0000 | 0.0005 | 0.0006 |
| 6.50 to 7.04 | 0.1083 | 0.0587 | 0.0406 | 0.0003 | 0.0026 | 0.0061 |
| 7.04 to 7.58 | 0.1095 | 0.0644 | 0.0379 | 0.0003 | 0.0012 | 0.0056 |
| 7.58 to 8.13 | 0.0782 | 0.0591 | 0.0155 | 0.0002 | 0.0006 | 0.0028 |
| 8.13 to 8.67 | 0.0612 | 0.0484 | 0.0105 | 0.0002 | 0.0003 | 0.0019 |
| 8.67 to 9.21 | 0.0733 | 0.0671 | 0.0032 | 0.0002 | 0.0001 | 0.0027 |
| 9.21 to 9.75 | 0.0764 | 0.0722 | 0.0016 | 0.0002 | 0.0001 | 0.0023 |
| 9.75 to 10.29 | 0.0704 | 0.0657 | 0.0019 | 0.0001 | 0.0002 | 0.0025 |
| 10.29 to 10.83 | 0.0860 | 0.0810 | 0.0021 | 0.0001 | 0.0002 | 0.0026 |
| 10.83 to 11.38 | 0.0576 | 0.0545 | 0.0013 | 0.0001 | 0.0001 | 0.0016 |
| 11.38 to 11.92 | 0.0719 | 0.0684 | 0.0009 | 0.0001 | 0.0001 | 0.0023 |
| 11.92 to 12.46 | 0.0747 | 0.0711 | 0.0010 | 0.0001 | 0.0001 | 0.0024 |
| 12.46 to 13.00 | 0.0626 | 0.0598 | 0.0008 | 0.0001 | 0.0001 | 0.0019 |
| 13.00 to 13.54 | 0.0483 | 0.0462 | 0.0004 | 0.0001 | 0.0001 | 0.0016 |
| 13.54 to 14.08 | 0.0540 | 0.0517 | 0.0004 | 0.0001 | 0.0001 | 0.0018 |
| 14.08 to 14.63 | 0.0636 | 0.0611 | 0.0005 | 0.0001 | 0.0001 | 0.0018 |
| 14.63 to 15.17 | 0.0710 | 0.0682 | 0.0007 | 0.0001 | 0.0001 | 0.0020 |
| 15.17 to 15.71 | 0.0469 | 0.0452 | 0.0005 | 0.0000 | 0.0001 | 0.0011 |
| 15.71 to 16.25 | 0.0455 | 0.0440 | 0.0005 | 0.0000 | 0.0000 | 0.0009 |

#### Heat capacity and entropy

With x = hν/kT, a mode adds k·x²eˣ/(eˣ − 1)² to the heat capacity, k[x/(eˣ − 1) − ln(1 − e⁻ˣ)] to the entropy, and hν/2 + kT ln(1 − e⁻ˣ) to the free energy. These are averaged over the mesh, and given per atom. The mean square frequency is 57.33 THz², which corresponds to a Debye temperature of (h/k)·√(5⟨ν²⟩/3) = 469 K.

| T (K) | Free energy (meV) | Energy (meV) | Entropy (k) | Cv (k) | Cv (J/(g K)) |
| --- | --- | --- | --- | --- | --- |
| 0 | 37.36 | 37.36 | 0.0000 | 0.0000 | 0.0000 |
| 30 | 37.06 | 38.01 | 0.3650 | 0.6792 | 0.0589 |
| 40 | 36.65 | 38.70 | 0.5960 | 0.9279 | 0.0805 |
| 50 | 36.04 | 39.59 | 0.8248 | 1.1230 | 0.0974 |
| 75 | 33.68 | 42.42 | 1.3526 | 1.4833 | 0.1287 |
| 100 | 30.25 | 45.92 | 1.8182 | 1.7567 | 0.1524 |
| 125 | 25.88 | 49.95 | 2.2350 | 1.9791 | 0.1717 |
| 150 | 20.65 | 54.42 | 2.6123 | 2.1595 | 0.1873 |
| 200 | 7.93 | 64.32 | 3.2719 | 2.4189 | 0.2098 |
| 250 | −7.40 | 75.13 | 3.8308 | 2.5837 | 0.2241 |
| 300 | −24.97 | 86.51 | 4.3120 | 2.6909 | 0.2334 |
| 350 | −44.47 | 98.27 | 4.7325 | 2.7630 | 0.2397 |
| 400 | −65.68 | 110.29 | 5.1050 | 2.8133 | 0.2440 |
| 450 | −88.41 | 122.49 | 5.4385 | 2.8495 | 0.2472 |
| 500 | −112.50 | 134.83 | 5.7402 | 2.8763 | 0.2495 |
| 600 | −164.30 | 159.78 | 6.2681 | 2.9124 | 0.2526 |
| 700 | −220.31 | 184.98 | 6.7188 | 2.9349 | 0.2546 |
| 800 | −279.93 | 210.34 | 7.1118 | 2.9497 | 0.2559 |
| 900 | −342.75 | 235.81 | 7.4598 | 2.9601 | 0.2568 |
| 1000 | −408.40 | 261.35 | 7.7721 | 2.9675 | 0.2574 |

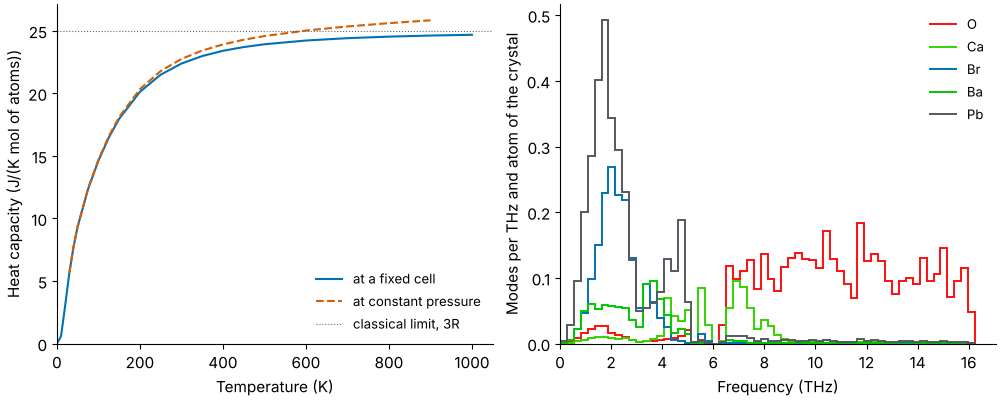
The lattice's heat capacity in F3 (left), and the density of the phonons from which it comes, divided among the elements by their shares of each mode's kinetic energy (right). The curve at constant pressure ends before the strain from warming passes 1.7% in the mean or 3% in one direction.

#### Stiffness

The cell was strained by ±0.6% in each of the six Voigt directions, with shears as engineering strains, and its atoms were relaxed each time. x, y and z are the Cartesian axes in which the conventional cell's unit vectors are a = (1.000, 0.000, 0.001), b = (−0.007, 1.000, 0.000), c = (−0.023, −0.029, 0.999). Stresses are in GPa, and positive in tension.

| Strain | xx | yy | zz | yz | xz | xy | Energy (meV/atom) | Largest shift (Å) |
| --- | --- | --- | --- | --- | --- | --- | --- | --- |
| +xx | 0.256 | 0.085 | 0.117 | −0.002 | 0.030 | 0.002 | 0.111 | 0.028 |
| −xx | −0.280 | −0.090 | −0.123 | 0.002 | −0.026 | −0.002 | 0.118 | 0.026 |
| +yy | 0.083 | 0.455 | 0.173 | 0.009 | −0.022 | −0.013 | 0.194 | 0.029 |
| −yy | −0.091 | −0.461 | −0.183 | −0.009 | 0.020 | 0.010 | 0.197 | 0.032 |
| +zz | 0.116 | 0.173 | 0.329 | −0.020 | −0.018 | 0.005 | 0.141 | 0.016 |
| −zz | −0.124 | −0.184 | −0.339 | 0.022 | 0.017 | −0.003 | 0.143 | 0.016 |
| +yz | −0.002 | 0.007 | −0.021 | 0.134 | 0.005 | −0.061 | 0.058 | 0.008 |
| −yz | 0.001 | −0.012 | 0.020 | −0.133 | −0.004 | 0.062 | 0.058 | 0.008 |
| +xz | 0.022 | −0.025 | −0.019 | 0.005 | 0.109 | 0.001 | 0.046 | 0.020 |
| −xz | −0.030 | 0.022 | 0.015 | −0.005 | −0.114 | 0.001 | 0.049 | 0.018 |
| +xy | 0.002 | −0.012 | 0.005 | −0.062 | −0.001 | 0.089 | 0.039 | 0.012 |
| −xy | −0.003 | 0.009 | −0.004 | 0.062 | 0.001 | −0.089 | 0.039 | 0.012 |

Each column of the stiffness is the difference between two such stresses over 0.012. So C₁₁ = (0.256 − (−0.280))/0.012 = 44.6 GPa. Making the matrix symmetric and giving it the relaxed structure's symmetry changes no entry by more than 0.2 GPa.

| C (GPa) | xx | yy | zz | yz | xz | xy |
| --- | --- | --- | --- | --- | --- | --- |
| xx | 44.6 | 14.5 | 20.0 | −0.3 | 4.5 | 0.3 |
| yy | 14.5 | 76.3 | 29.7 | 1.5 | −3.7 | −1.9 |
| zz | 20.0 | 29.7 | 55.7 | −3.5 | −2.9 | 0.7 |
| yz | −0.3 | 1.5 | −3.5 | 22.2 | 0.8 | −10.3 |
| xz | 4.5 | −3.7 | −2.9 | 0.8 | 18.6 | −0.1 |
| xy | 0.3 | −1.9 | 0.7 | −10.3 | −0.1 | 14.9 |

Its least eigenvalue is 7.6 GPa, so it resists every strain. Its inverse is the compliance S, and one over the sum of S's upper left nine entries is the static bulk modulus under even pressure, 31.6 GPa.

#### Grüneisen parameters

The force constants were calculated again in each of the twelve strained cells. A mode with eigenvector e and angular frequency ω then has γᵢ = −⟨e|∂D/∂εᵢ|e⟩/(2ω²) = −∂ln ω/∂εᵢ, where D is the dynamical matrix, and its volume parameter is the mean of γ along x, y and z. The optical modes at Γ are these. Modes within 0.005 THz share their mean. No separate long-range electric term is added to the phonons, so the splitting of longitudinal from transverse optical modes is missing at Γ and rough near it.

| Mode | THz | Mostly | γ xx | γ yy | γ zz | γ volume |
| --- | --- | --- | --- | --- | --- | --- |
| 4 | 0.75 | Pb 37% | 7.47 | 6.51 | 1.10 | 5.03 |
| 5 | 0.87 | Pb 68% | 3.23 | 0.21 | 1.70 | 1.71 |
| 6 | 0.98 | Pb 89% | 1.20 | −0.22 | 0.05 | 0.34 |
| 7 | 0.99 | Pb 89% | 0.86 | 0.91 | −0.37 | 0.46 |
| 8 | 1.08 | Pb 59% | 1.97 | 1.28 | 0.09 | 1.11 |
| 9 | 1.10 | Pb 61% | 1.27 | −0.09 | 1.14 | 0.77 |
| 10 | 1.16 | Pb 62% | 0.67 | −1.79 | 0.11 | −0.33 |
| 11 | 1.17 | Pb 68% | 1.50 | 0.71 | 2.07 | 1.43 |
| 12 | 1.21 | Pb 52% | 2.43 | −0.12 | −1.14 | 0.39 |
| 13 | 1.30 | Pb 49% | 3.29 | 1.78 | 0.47 | 1.84 |
| 14 | 1.32 | Pb 58% | 1.71 | 0.37 | 0.46 | 0.84 |
| 15 | 1.35 | Pb 81% | 0.93 | 1.25 | 0.85 | 1.01 |
| 16 | 1.38 | Pb 60% | 1.08 | 0.35 | 0.71 | 0.71 |
| 17 | 1.40 | Pb 62% | 2.41 | 2.46 | 1.06 | 1.98 |
| 18 | 1.40 | Pb 59% | 2.41 | 2.46 | 1.06 | 1.98 |
| 19 | 1.44 | Pb 63% | 0.91 | −0.86 | 0.89 | 0.31 |
| 20 | 1.53 | Pb 57% | 0.46 | −0.30 | −0.09 | 0.03 |
| 21 | 1.54 | Pb 62% | 1.14 | 1.69 | 0.68 | 1.17 |
| 22 | 1.57 | Pb 57% | 0.26 | −0.51 | −0.03 | −0.09 |
| 23 | 1.60 | Pb 82% | 0.93 | 1.54 | 1.03 | 1.17 |
| 24 | 1.62 | Pb 80% | 0.81 | 0.44 | 1.25 | 0.83 |
| 25 | 1.65 | Pb 70% | 0.69 | 1.15 | 0.91 | 0.92 |
| 26 | 1.68 | Br 58% | 2.09 | 2.27 | 1.21 | 1.86 |
| 27 | 1.71 | Pb 64% | 0.95 | 1.44 | 1.18 | 1.19 |
| 28 | 1.72 | Pb 83% | 0.46 | 0.70 | 0.64 | 0.60 |
| 29 | 1.77 | Pb 68% | 1.28 | 2.38 | 1.42 | 1.69 |
| 30 | 1.80 | Pb 53% | 1.12 | 1.68 | 0.81 | 1.20 |
| 31 | 1.82 | Br 51% | 1.35 | 1.67 | 1.28 | 1.43 |
| 32 | 1.83 | Pb 47% | 1.35 | 1.67 | 1.28 | 1.43 |
| 33 | 1.86 | Pb 50% | 2.21 | 1.70 | 1.23 | 1.71 |
| 34 | 1.88 | Br 51% | 1.55 | 2.29 | 0.34 | 1.39 |
| 35 | 1.90 | Pb 59% | 1.43 | 1.51 | 0.22 | 1.05 |
| 36 | 1.92 | Br 45% | 2.00 | 2.09 | 1.14 | 1.74 |
| 37 | 1.95 | Pb 51% | 1.87 | 0.60 | 1.40 | 1.29 |
| 38 | 1.98 | Pb 71% | 0.56 | 0.77 | 0.79 | 0.71 |
| 39 | 1.99 | Pb 70% | 0.64 | 0.69 | 1.17 | 0.83 |
| 40 | 2.05 | Br 50% | 1.06 | 1.17 | 1.02 | 1.08 |
| 41 | 2.07 | Br 55% | 1.77 | 2.50 | 1.15 | 1.81 |
| 42 | 2.08 | Pb 48% | 1.22 | 1.75 | 1.10 | 1.36 |
| 43 | 2.10 | Br 48% | 1.40 | 1.82 | 1.20 | 1.47 |
| 44 | 2.13 | Pb 48% | 1.94 | 1.95 | 1.19 | 1.69 |
| 45 | 2.16 | Pb 59% | 0.83 | 0.54 | 1.19 | 0.85 |
| 46 | 2.17 | Pb 58% | 0.82 | 0.48 | 1.14 | 0.81 |
| 47 | 2.20 | Pb 37% | 2.43 | 1.31 | 2.03 | 1.92 |
| 48 | 2.29 | Pb 61% | 0.81 | 1.47 | 0.74 | 1.01 |
| 49 | 2.29 | Pb 50% | 0.81 | 1.47 | 0.74 | 1.01 |
| 50 | 2.31 | Br 55% | 1.68 | 2.85 | 1.46 | 2.00 |
| 51 | 2.34 | Br 53% | 1.67 | 1.25 | 1.32 | 1.42 |
| 52 | 2.36 | Br 42% | 1.17 | 1.64 | 0.38 | 1.06 |
| 53 | 2.41 | Pb 72% | 0.40 | 1.34 | 0.98 | 0.91 |
| 54 | 2.43 | Pb 50% | 1.41 | 1.25 | 1.77 | 1.48 |
| 55 | 2.49 | Pb 63% | 0.89 | 0.37 | 0.73 | 0.66 |
| 56 | 2.52 | Br 55% | 1.51 | 0.97 | 1.07 | 1.18 |
| 57 | 2.53 | Pb 45% | 0.92 | 1.01 | 0.67 | 0.87 |
| 58 | 2.62 | Br 60% | 1.38 | 1.88 | 0.86 | 1.37 |
| 59 | 2.65 | Br 79% | 1.73 | 1.86 | 2.32 | 1.97 |
| 60 | 2.65 | Br 74% | 1.73 | 1.86 | 2.32 | 1.97 |
| 61 | 2.65 | Br 52% | 1.73 | 1.86 | 2.32 | 1.97 |
| 62 | 2.69 | Pb 51% | 1.06 | 0.30 | 0.88 | 0.75 |
| 63 | 2.82 | Pb 60% | 0.73 | 0.85 | 1.05 | 0.87 |
| 64 | 2.89 | Br 49% | 1.45 | 0.10 | 1.72 | 1.09 |
| 65 | 2.97 | Br 69% | 2.02 | −0.28 | 1.85 | 1.20 |
| 66 | 3.14 | Pb 74% | 0.66 | 0.64 | 1.68 | 0.99 |
| 67 | 3.32 | Br 41% | 0.83 | 0.81 | 1.43 | 1.02 |
| 68 | 3.38 | Br 68% | 1.49 | 0.77 | 2.53 | 1.60 |
| 69 | 3.42 | Ba 63% | 0.23 | 0.53 | 1.17 | 0.64 |
| 70 | 3.52 | Br 37% | 1.42 | 0.72 | 1.96 | 1.37 |
| 71 | 3.61 | Ba 44% | 1.09 | 0.45 | 1.77 | 1.11 |
| 72 | 3.69 | Br 54% | 1.76 | 0.84 | 2.16 | 1.59 |
| 73 | 3.79 | Pb 48% | 0.34 | 0.63 | 1.17 | 0.71 |
| 74 | 3.94 | Ba 42% | 1.11 | 0.74 | 1.23 | 1.03 |
| 75 | 3.94 | Ba 43% | 1.11 | 0.74 | 1.23 | 1.03 |
| 76 | 4.08 | Pb 88% | 1.07 | 0.22 | −0.03 | 0.42 |
| 77 | 4.15 | Ba 54% | 1.14 | 1.48 | 1.28 | 1.30 |
| 78 | 4.16 | Ca 48% | 0.33 | 0.13 | 1.16 | 0.54 |
| 79 | 4.21 | Ca 61% | 0.22 | −0.04 | 1.14 | 0.44 |
| 80 | 4.30 | Pb 88% | 0.97 | 0.17 | 0.20 | 0.45 |
| 81 | 4.52 | Pb 85% | 0.85 | 0.10 | 0.12 | 0.36 |
| 82 | 4.57 | Ca 47% | 0.52 | 0.58 | 0.90 | 0.67 |
| 83 | 4.62 | Pb 77% | 0.77 | 0.63 | 0.34 | 0.58 |
| 84 | 4.73 | Pb 57% | 0.44 | 0.21 | 0.77 | 0.47 |
| 85 | 4.80 | Pb 87% | 0.66 | −0.04 | 0.60 | 0.41 |
| 86 | 4.90 | Pb 83% | 0.66 | 0.24 | 0.50 | 0.47 |
| 87 | 4.99 | Ca 37% | 0.38 | 0.97 | 0.95 | 0.77 |
| 88 | 5.13 | Pb 61% | 0.36 | 0.77 | 0.67 | 0.60 |
| 89 | 5.54 | Ca 78% | 1.82 | 0.31 | 1.61 | 1.25 |
| 90 | 5.58 | Ca 77% | 1.76 | 0.39 | 1.47 | 1.21 |
| 91 | 6.52 | O 86% | 0.22 | 0.75 | 0.71 | 0.56 |
| 92 | 6.56 | O 60% | 0.11 | 0.73 | 1.40 | 0.75 |
| 93 | 6.62 | O 82% | 0.45 | 0.80 | 1.03 | 0.76 |
| 94 | 6.79 | Ca 85% | 0.14 | 1.91 | 0.92 | 0.99 |
| 95 | 6.85 | O 49% | 0.16 | 1.00 | 1.12 | 0.76 |
| 96 | 6.97 | O 55% | 0.13 | 1.72 | 1.05 | 0.96 |
| 97 | 7.16 | Ca 53% | 0.10 | 0.70 | 0.96 | 0.59 |
| 98 | 7.19 | O 78% | 0.45 | 2.04 | 0.92 | 1.14 |
| 99 | 7.30 | Ca 53% | 0.05 | 1.65 | 0.97 | 0.89 |
| 100 | 7.32 | Ca 68% | 0.23 | 1.82 | 0.94 | 1.00 |
| 101 | 7.47 | O 77% | 0.18 | 1.73 | 0.61 | 0.84 |
| 102 | 7.62 | O 82% | 0.18 | 1.18 | 0.41 | 0.59 |
| 103 | 7.79 | O 80% | 0.36 | −0.17 | 1.53 | 0.57 |
| 104 | 7.88 | O 75% | 0.34 | 0.92 | 1.14 | 0.80 |
| 105 | 7.92 | O 80% | 0.35 | 1.93 | 1.05 | 1.11 |
| 106 | 8.05 | O 66% | 0.21 | 1.35 | 1.44 | 1.00 |
| 107 | 8.06 | O 87% | 0.41 | 0.91 | 1.15 | 0.82 |
| 108 | 8.32 | O 93% | 0.40 | 0.04 | 0.98 | 0.47 |
| 109 | 8.39 | O 78% | 0.29 | 1.33 | 0.84 | 0.82 |
| 110 | 8.70 | O 84% | 0.33 | 0.54 | 0.81 | 0.56 |
| 111 | 8.83 | O 91% | 0.21 | 0.45 | 0.83 | 0.50 |
| 112 | 9.04 | O 91% | 0.48 | 0.39 | 0.51 | 0.46 |
| 113 | 9.15 | O 92% | 0.25 | 0.35 | 0.45 | 0.35 |
| 114 | 9.30 | O 95% | 0.31 | 0.80 | 0.41 | 0.51 |
| 115 | 9.39 | O 96% | 0.67 | 0.49 | 0.75 | 0.64 |
| 116 | 9.52 | O 92% | 0.15 | 0.18 | 1.29 | 0.54 |
| 117 | 9.55 | O 93% | 0.15 | 0.16 | 1.09 | 0.47 |
| 118 | 9.82 | O 94% | 0.39 | 0.71 | 0.84 | 0.65 |
| 119 | 9.83 | O 93% | 0.39 | 0.71 | 0.84 | 0.65 |
| 120 | 10.18 | O 95% | 0.38 | 0.84 | 0.77 | 0.66 |
| 121 | 10.32 | O 94% | 0.33 | 0.74 | 0.49 | 0.52 |
| 122 | 10.43 | O 94% | 0.33 | 0.55 | 0.64 | 0.51 |
| 123 | 10.58 | O 96% | 0.41 | 1.50 | 0.65 | 0.85 |
| 124 | 10.59 | O 94% | 0.27 | 0.53 | 1.17 | 0.66 |
| 125 | 10.72 | O 97% | 0.62 | 0.93 | 0.57 | 0.71 |
| 126 | 11.02 | O 93% | 0.25 | 1.02 | 0.73 | 0.67 |
| 127 | 11.09 | O 95% | 0.51 | 0.42 | 0.54 | 0.49 |
| 128 | 11.23 | O 93% | 0.21 | 1.05 | 0.82 | 0.69 |
| 129 | 11.52 | O 95% | 0.40 | 0.54 | 0.38 | 0.44 |
| 130 | 11.64 | O 95% | 0.51 | 1.44 | 0.74 | 0.90 |
| 131 | 11.67 | O 95% | 0.24 | 0.64 | 0.95 | 0.61 |
| 132 | 11.81 | O 95% | 0.16 | 0.29 | 0.51 | 0.32 |
| 133 | 11.99 | O 94% | 0.19 | 0.80 | 0.69 | 0.56 |
| 134 | 12.05 | O 94% | 0.04 | 0.31 | 0.28 | 0.21 |
| 135 | 12.19 | O 95% | 0.18 | 1.33 | 0.42 | 0.64 |
| 136 | 12.34 | O 95% | 0.26 | 1.04 | 0.41 | 0.57 |
| 137 | 12.45 | O 95% | 0.10 | 0.92 | 0.35 | 0.46 |
| 138 | 12.59 | O 96% | 0.32 | 1.17 | 0.82 | 0.77 |
| 139 | 12.94 | O 94% | 0.27 | 1.21 | 0.39 | 0.62 |
| 140 | 13.08 | O 96% | 0.22 | 1.38 | 0.74 | 0.78 |
| 141 | 13.15 | O 96% | 0.40 | 1.24 | 0.77 | 0.80 |
| 142 | 13.19 | O 96% | 0.24 | 0.98 | 0.38 | 0.53 |
| 143 | 13.47 | O 96% | 0.17 | 0.68 | 0.58 | 0.48 |
| 144 | 13.73 | O 96% | 0.39 | 1.04 | 0.23 | 0.55 |
| 145 | 13.87 | O 96% | 0.27 | 0.95 | 0.76 | 0.66 |
| 146 | 14.15 | O 96% | 0.16 | 0.98 | 0.59 | 0.58 |
| 147 | 14.50 | O 97% | 0.44 | 1.34 | 0.49 | 0.76 |
| 148 | 14.51 | O 96% | 0.16 | 0.91 | 0.64 | 0.57 |
| 149 | 14.84 | O 97% | 0.55 | 0.78 | 0.53 | 0.62 |
| 150 | 15.00 | O 97% | 0.44 | 1.47 | 0.47 | 0.79 |
| 151 | 15.07 | O 96% | 0.27 | 0.99 | 0.70 | 0.65 |
| 152 | 15.13 | O 97% | 0.30 | 0.93 | 0.64 | 0.62 |
| 153 | 15.57 | O 97% | 0.25 | 0.81 | 0.86 | 0.64 |
| 154 | 15.91 | O 97% | 0.23 | 0.86 | 1.01 | 0.70 |
| 155 | 15.92 | O 97% | 0.20 | 0.60 | 0.96 | 0.59 |
| 156 | 16.19 | O 97% | 0.19 | 0.67 | 1.12 | 0.66 |

Over the whole mesh, with the branches numbered by frequency at each wave vector:

| Branch | Range (THz) | Mean γ | Its standard deviation | Heat capacity at 300 K (k) | Mostly |
| --- | --- | --- | --- | --- | --- |
| 1 | 0.12 to 0.84 | 1.91 | 1.13 | 0.999 | Pb 64% |
| 2 | 0.15 to 0.87 | 1.76 | 1.18 | 0.999 | Pb 63% |
| 3 | 0.29 to 0.92 | 1.91 | 0.81 | 0.999 | Pb 62% |
| 4 | 0.69 to 0.98 | 1.76 | 0.87 | 0.998 | Pb 61% |
| 5 | 0.78 to 1.04 | 1.56 | 0.65 | 0.998 | Pb 62% |
| 6 | 0.82 to 1.09 | 1.35 | 0.70 | 0.998 | Pb 61% |
| 7 | 0.88 to 1.13 | 1.32 | 0.81 | 0.998 | Pb 63% |
| 8 | 0.93 to 1.18 | 1.26 | 0.73 | 0.997 | Pb 61% |
| 9 | 1.03 to 1.22 | 1.32 | 0.75 | 0.997 | Pb 61% |
| 10 | 1.09 to 1.26 | 1.37 | 0.55 | 0.997 | Pb 61% |
| 11 | 1.12 to 1.29 | 1.30 | 0.57 | 0.997 | Pb 63% |
| 12 | 1.17 to 1.33 | 1.21 | 0.52 | 0.997 | Pb 62% |
| 13 | 1.22 to 1.36 | 1.10 | 0.47 | 0.996 | Pb 62% |
| 14 | 1.28 to 1.40 | 1.10 | 0.49 | 0.996 | Pb 60% |
| 15 | 1.32 to 1.42 | 1.02 | 0.43 | 0.996 | Pb 60% |
| 16 | 1.34 to 1.47 | 1.10 | 0.44 | 0.996 | Pb 60% |
| 17 | 1.38 to 1.49 | 1.13 | 0.47 | 0.996 | Pb 61% |
| 18 | 1.41 to 1.52 | 1.17 | 0.45 | 0.995 | Pb 60% |
| 19 | 1.44 to 1.54 | 1.06 | 0.43 | 0.995 | Pb 63% |
| 20 | 1.48 to 1.56 | 1.17 | 0.49 | 0.995 | Pb 62% |
| 21 | 1.52 to 1.59 | 1.01 | 0.42 | 0.995 | Pb 64% |
| 22 | 1.54 to 1.63 | 1.04 | 0.41 | 0.995 | Pb 65% |
| 23 | 1.56 to 1.66 | 0.95 | 0.31 | 0.994 | Pb 65% |
| 24 | 1.60 to 1.68 | 1.01 | 0.30 | 0.994 | Pb 65% |
| 25 | 1.62 to 1.70 | 1.09 | 0.30 | 0.994 | Pb 64% |
| 26 | 1.64 to 1.72 | 1.07 | 0.29 | 0.994 | Pb 64% |
| 27 | 1.67 to 1.75 | 1.16 | 0.30 | 0.994 | Pb 62% |
| 28 | 1.69 to 1.76 | 1.19 | 0.34 | 0.994 | Pb 62% |
| 29 | 1.72 to 1.79 | 1.18 | 0.34 | 0.993 | Pb 62% |
| 30 | 1.73 to 1.82 | 1.29 | 0.38 | 0.993 | Pb 61% |
| 31 | 1.77 to 1.83 | 1.34 | 0.47 | 0.993 | Pb 59% |
| 32 | 1.79 to 1.86 | 1.39 | 0.44 | 0.993 | Pb 58% |
| 33 | 1.81 to 1.89 | 1.35 | 0.39 | 0.993 | Pb 57% |
| 34 | 1.84 to 1.91 | 1.47 | 0.41 | 0.993 | Pb 55% |
| 35 | 1.87 to 1.93 | 1.43 | 0.37 | 0.992 | Pb 54% |
| 36 | 1.88 to 1.96 | 1.38 | 0.38 | 0.992 | Pb 53% |
| 37 | 1.92 to 1.98 | 1.32 | 0.32 | 0.992 | Pb 53% |
| 38 | 1.95 to 2.02 | 1.41 | 0.30 | 0.992 | Pb 51% |
| 39 | 1.97 to 2.05 | 1.37 | 0.28 | 0.991 | Pb 51% |
| 40 | 2.00 to 2.08 | 1.40 | 0.25 | 0.991 | Pb 51% |
| 41 | 2.03 to 2.11 | 1.48 | 0.30 | 0.991 | Pb 49% |
| 42 | 2.06 to 2.13 | 1.55 | 0.32 | 0.991 | Pb 46% |
| 43 | 2.08 to 2.16 | 1.57 | 0.26 | 0.990 | Pb 45% |
| 44 | 2.11 to 2.19 | 1.61 | 0.37 | 0.990 | Br 45% |
| 45 | 2.14 to 2.21 | 1.31 | 0.32 | 0.990 | Pb 47% |
| 46 | 2.17 to 2.24 | 1.48 | 0.32 | 0.990 | Br 45% |
| 47 | 2.19 to 2.28 | 1.36 | 0.32 | 0.989 | Pb 49% |
| 48 | 2.23 to 2.32 | 1.37 | 0.40 | 0.989 | Pb 48% |
| 49 | 2.29 to 2.35 | 1.44 | 0.38 | 0.989 | Pb 47% |
| 50 | 2.31 to 2.39 | 1.33 | 0.35 | 0.988 | Pb 51% |
| 51 | 2.33 to 2.42 | 1.27 | 0.26 | 0.988 | Pb 50% |
| 52 | 2.36 to 2.44 | 1.20 | 0.21 | 0.988 | Pb 54% |
| 53 | 2.40 to 2.47 | 1.16 | 0.25 | 0.987 | Pb 55% |
| 54 | 2.42 to 2.50 | 1.17 | 0.25 | 0.987 | Pb 50% |
| 55 | 2.46 to 2.54 | 1.19 | 0.25 | 0.987 | Pb 48% |
| 56 | 2.49 to 2.58 | 1.22 | 0.20 | 0.986 | Pb 47% |
| 57 | 2.52 to 2.63 | 1.18 | 0.20 | 0.986 | Pb 46% |
| 58 | 2.58 to 2.66 | 1.29 | 0.23 | 0.986 | Pb 43% |
| 59 | 2.61 to 2.72 | 1.50 | 0.28 | 0.985 | Br 55% |
| 60 | 2.64 to 2.75 | 1.55 | 0.36 | 0.985 | Br 54% |
| 61 | 2.66 to 2.79 | 1.37 | 0.31 | 0.984 | Br 46% |
| 62 | 2.68 to 2.86 | 1.19 | 0.27 | 0.984 | Pb 46% |
| 63 | 2.78 to 2.94 | 1.17 | 0.21 | 0.983 | Br 43% |
| 64 | 2.82 to 3.02 | 1.06 | 0.17 | 0.982 | Br 43% |
| 65 | 2.87 to 3.06 | 1.14 | 0.13 | 0.981 | Br 51% |
| 66 | 2.95 to 3.12 | 1.08 | 0.10 | 0.980 | Pb 44% |
| 67 | 3.17 to 3.34 | 0.90 | 0.14 | 0.977 | Ba 41% |
| 68 | 3.25 to 3.43 | 1.03 | 0.21 | 0.976 | Br 41% |
| 69 | 3.42 to 3.52 | 1.29 | 0.29 | 0.975 | Br 42% |
| 70 | 3.46 to 3.58 | 1.24 | 0.25 | 0.974 | Ba 44% |
| 71 | 3.56 to 3.67 | 1.15 | 0.28 | 0.973 | Ba 41% |
| 72 | 3.61 to 3.75 | 1.32 | 0.20 | 0.972 | Br 39% |
| 73 | 3.72 to 3.80 | 0.85 | 0.12 | 0.970 | Ba 47% |
| 74 | 3.84 to 3.93 | 0.92 | 0.17 | 0.969 | Ba 39% |
| 75 | 3.90 to 4.03 | 0.80 | 0.32 | 0.967 | Pb 42% |
| 76 | 3.94 to 4.10 | 0.82 | 0.29 | 0.966 | Pb 47% |
| 77 | 4.06 to 4.17 | 0.84 | 0.27 | 0.965 | Pb 50% |
| 78 | 4.13 to 4.25 | 0.63 | 0.25 | 0.963 | Pb 49% |
| 79 | 4.21 to 4.35 | 0.48 | 0.08 | 0.962 | Ca 46% |
| 80 | 4.26 to 4.41 | 0.53 | 0.08 | 0.961 | Pb 49% |
| 81 | 4.41 to 4.55 | 0.42 | 0.04 | 0.959 | Pb 69% |
| 82 | 4.50 to 4.62 | 0.52 | 0.08 | 0.957 | Pb 62% |
| 83 | 4.56 to 4.73 | 0.59 | 0.06 | 0.955 | Pb 61% |
| 84 | 4.62 to 4.76 | 0.47 | 0.09 | 0.954 | Pb 67% |
| 85 | 4.74 to 4.85 | 0.41 | 0.03 | 0.952 | Pb 80% |
| 86 | 4.76 to 4.91 | 0.42 | 0.03 | 0.951 | Pb 81% |
| 87 | 4.98 to 5.07 | 0.85 | 0.07 | 0.948 | Ca 41% |
| 88 | 5.03 to 5.17 | 0.72 | 0.05 | 0.946 | Pb 45% |
| 89 | 5.54 to 5.69 | 1.18 | 0.03 | 0.935 | Ca 79% |
| 90 | 5.58 to 5.79 | 1.15 | 0.05 | 0.934 | Ca 79% |
| 91 | 6.43 to 6.56 | 0.66 | 0.04 | 0.915 | O 79% |
| 92 | 6.49 to 6.64 | 0.71 | 0.05 | 0.913 | O 81% |
| 93 | 6.62 to 6.77 | 0.78 | 0.07 | 0.909 | Ca 48% |
| 94 | 6.76 to 6.85 | 0.86 | 0.09 | 0.907 | Ca 65% |
| 95 | 6.82 to 6.97 | 0.78 | 0.13 | 0.905 | O 55% |
| 96 | 6.95 to 7.09 | 0.91 | 0.13 | 0.902 | O 52% |
| 97 | 7.01 to 7.19 | 0.87 | 0.14 | 0.899 | O 47% |
| 98 | 7.12 to 7.27 | 0.92 | 0.06 | 0.897 | O 61% |
| 99 | 7.18 to 7.33 | 0.94 | 0.06 | 0.895 | O 52% |
| 100 | 7.26 to 7.38 | 0.99 | 0.08 | 0.893 | Ca 60% |
| 101 | 7.45 to 7.53 | 0.78 | 0.07 | 0.889 | O 80% |
| 102 | 7.51 to 7.62 | 0.66 | 0.07 | 0.887 | O 85% |
| 103 | 7.61 to 7.83 | 0.83 | 0.11 | 0.882 | O 76% |
| 104 | 7.80 to 7.92 | 0.97 | 0.15 | 0.878 | O 72% |
| 105 | 7.88 to 8.13 | 0.86 | 0.13 | 0.874 | O 79% |
| 106 | 7.98 to 8.18 | 0.86 | 0.12 | 0.872 | O 75% |
| 107 | 8.08 to 8.30 | 0.90 | 0.04 | 0.868 | O 76% |
| 108 | 8.28 to 8.45 | 0.73 | 0.09 | 0.863 | O 76% |
| 109 | 8.38 to 8.67 | 0.60 | 0.09 | 0.859 | O 85% |
| 110 | 8.60 to 8.86 | 0.48 | 0.05 | 0.851 | O 88% |
| 111 | 8.80 to 9.00 | 0.47 | 0.03 | 0.847 | O 92% |
| 112 | 8.91 to 9.08 | 0.42 | 0.04 | 0.844 | O 93% |
| 113 | 9.06 to 9.24 | 0.41 | 0.05 | 0.839 | O 93% |
| 114 | 9.25 to 9.35 | 0.55 | 0.03 | 0.834 | O 95% |
| 115 | 9.34 to 9.51 | 0.54 | 0.04 | 0.831 | O 96% |
| 116 | 9.54 to 9.73 | 0.54 | 0.07 | 0.823 | O 93% |
| 117 | 9.55 to 9.77 | 0.57 | 0.05 | 0.821 | O 94% |
| 118 | 9.75 to 9.96 | 0.67 | 0.03 | 0.817 | O 92% |
| 119 | 9.86 to 10.17 | 0.65 | 0.06 | 0.812 | O 94% |
| 120 | 9.98 to 10.30 | 0.61 | 0.05 | 0.807 | O 94% |
| 121 | 10.15 to 10.43 | 0.51 | 0.05 | 0.802 | O 93% |
| 122 | 10.27 to 10.55 | 0.55 | 0.07 | 0.798 | O 94% |
| 123 | 10.36 to 10.67 | 0.63 | 0.09 | 0.795 | O 93% |
| 124 | 10.50 to 10.81 | 0.66 | 0.06 | 0.791 | O 94% |
| 125 | 10.68 to 11.00 | 0.64 | 0.07 | 0.785 | O 95% |
| 126 | 10.80 to 11.05 | 0.61 | 0.07 | 0.781 | O 95% |
| 127 | 10.97 to 11.24 | 0.65 | 0.05 | 0.775 | O 95% |
| 128 | 11.08 to 11.33 | 0.57 | 0.06 | 0.770 | O 94% |
| 129 | 11.42 to 11.67 | 0.54 | 0.03 | 0.758 | O 95% |
| 130 | 11.60 to 11.76 | 0.54 | 0.11 | 0.753 | O 95% |
| 131 | 11.69 to 11.91 | 0.61 | 0.13 | 0.749 | O 95% |
| 132 | 11.74 to 12.04 | 0.64 | 0.13 | 0.746 | O 95% |
| 133 | 11.88 to 12.16 | 0.64 | 0.12 | 0.742 | O 95% |
| 134 | 12.03 to 12.34 | 0.68 | 0.09 | 0.736 | O 96% |
| 135 | 12.20 to 12.50 | 0.71 | 0.13 | 0.730 | O 95% |
| 136 | 12.29 to 12.60 | 0.68 | 0.14 | 0.726 | O 95% |
| 137 | 12.38 to 12.78 | 0.69 | 0.09 | 0.722 | O 95% |
| 138 | 12.49 to 12.91 | 0.70 | 0.10 | 0.716 | O 95% |
| 139 | 12.64 to 13.07 | 0.63 | 0.07 | 0.709 | O 95% |
| 140 | 12.93 to 13.49 | 0.62 | 0.06 | 0.698 | O 95% |
| 141 | 13.11 to 13.62 | 0.65 | 0.07 | 0.693 | O 96% |
| 142 | 13.22 to 13.75 | 0.58 | 0.05 | 0.686 | O 96% |
| 143 | 13.48 to 13.94 | 0.60 | 0.04 | 0.679 | O 96% |
| 144 | 13.67 to 14.11 | 0.58 | 0.07 | 0.670 | O 96% |
| 145 | 13.90 to 14.29 | 0.59 | 0.06 | 0.664 | O 96% |
| 146 | 14.13 to 14.42 | 0.61 | 0.05 | 0.660 | O 96% |
| 147 | 14.26 to 14.62 | 0.63 | 0.05 | 0.653 | O 96% |
| 148 | 14.44 to 14.83 | 0.59 | 0.06 | 0.646 | O 96% |
| 149 | 14.57 to 14.95 | 0.62 | 0.07 | 0.639 | O 96% |
| 150 | 14.79 to 15.06 | 0.66 | 0.07 | 0.634 | O 96% |
| 151 | 14.93 to 15.25 | 0.59 | 0.07 | 0.629 | O 95% |
| 152 | 15.05 to 15.46 | 0.57 | 0.07 | 0.623 | O 95% |
| 153 | 15.34 to 15.74 | 0.59 | 0.03 | 0.613 | O 97% |
| 154 | 15.47 to 15.91 | 0.61 | 0.03 | 0.607 | O 97% |
| 155 | 15.68 to 15.95 | 0.65 | 0.02 | 0.602 | O 97% |
| 156 | 15.80 to 16.25 | 0.64 | 0.04 | 0.593 | O 96% |

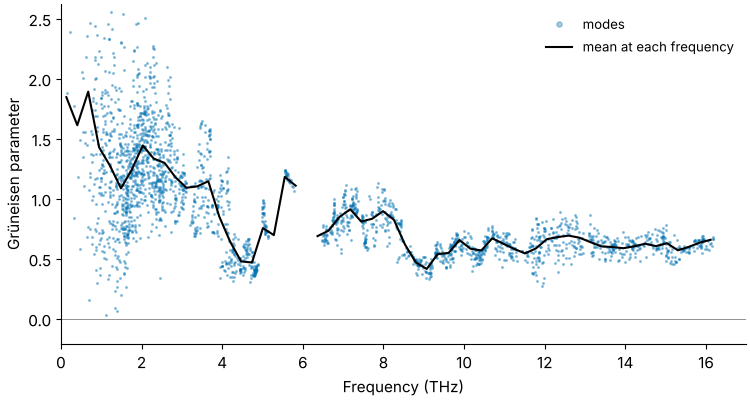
The volume Grüneisen parameters of 2,500 modes of F3 picked at random from the mesh, of which 19 lie outside the plot. A positive one softens as the crystal swells. Modes with a negative one hold 0.1% of the heat capacity at 300 K.

#### Expansion to first order

Warming at a fixed cell builds up a thermal pressure, positive in compression, whose slope with temperature is Σ c·γᵢ/V over the modes, where c is a mode's heat capacity. Letting the cell yield turns that into α = S·Σ c·γ/V. At 300 K, Cv = 2.6909 k per atom and V = 22.513 Å³ per atom, so Cv/V = 1.6503 MPa/K.

| Direction | γ, weighted by heat capacity | Thermal pressure's slope (MPa/K) | α (10⁻⁶/K) |
| --- | --- | --- | --- |
| xx | 1.067 | 1.760 | 30.13 |
| yy | 0.980 | 1.617 | 11.80 |
| zz | 0.923 | 1.523 | 10.56 |
| yz | −0.040 | −0.065 | 0.89 |
| xz | 0.115 | 0.190 | 6.84 |
| xy | 0.047 | 0.078 | 6.21 |

The first three add up to a volume coefficient of 52.5×10⁻⁶/K, and the shears are engineering strains. The tensor's principal values are 10.0, 11.3, 31.2×10⁻⁶/K. Zero-point motion alone swells the static cell by 0.57% in volume. The heat capacity at constant pressure adds T·V·α·C·α, which is 0.0440 k per atom at 300 K.

| T (K) | γ = αBV/Cv | α along a (10⁻⁶/K) | along b | along c | α volume | Volume over the static one (%) | Cp (J/(K mol of atoms)) |
| --- | --- | --- | --- | --- | --- | --- | --- |
| 30 | 1.458 | 17.14 | 3.72 | −1.68 | 19.24 | 0.597 | 5.654 |
| 40 | 1.399 | 20.92 | 4.85 | −0.65 | 25.22 | 0.619 | 7.729 |
| 50 | 1.353 | 23.31 | 5.59 | 0.47 | 29.52 | 0.647 | 9.360 |
| 75 | 1.263 | 26.41 | 6.82 | 2.95 | 36.38 | 0.730 | 12.381 |
| 100 | 1.193 | 27.82 | 7.79 | 4.86 | 40.69 | 0.827 | 14.685 |
| 125 | 1.139 | 28.60 | 8.64 | 6.32 | 43.80 | 0.932 | 16.567 |
| 150 | 1.100 | 29.08 | 9.39 | 7.43 | 46.14 | 1.045 | 18.101 |
| 200 | 1.050 | 29.65 | 10.51 | 8.93 | 49.32 | 1.284 | 20.330 |
| 250 | 1.021 | 29.96 | 11.26 | 9.83 | 51.26 | 1.536 | 21.775 |
| 300 | 1.004 | 30.14 | 11.76 | 10.39 | 52.50 | 1.796 | 22.739 |
| 350 | 0.994 | 30.25 | 12.10 | 10.77 | 53.32 | 2.060 | 23.412 |
| 400 | 0.986 | 30.33 | 12.34 | 11.03 | 53.89 | 2.329 | 23.902 |
| 450 | 0.981 | 30.38 | 12.51 | 11.22 | 54.30 | 2.599 | 24.275 |
| 500 | 0.977 | 30.42 | 12.64 | 11.35 | 54.60 | 2.871 | 24.569 |
| 600 | 0.972 | 30.48 | 12.81 | 11.54 | 55.01 | 3.420 | 25.011 |
| 700 | 0.969 | 30.51 | 12.92 | 11.65 | 55.26 | 3.971 | 25.339 |
| 800 | 0.967 | 30.53 | 12.99 | 11.73 | 55.43 | 4.524 | 25.602 |
| 900 | 0.966 | 30.54 | 13.04 | 11.78 | 55.54 | 5.079 | 25.828 |

Under 30 K the mesh is too coarse for the few modes that count. By 1000 K the strain from warming has passed 1.7% in the mean or 3% in one direction, and a theory of first order gives no value.

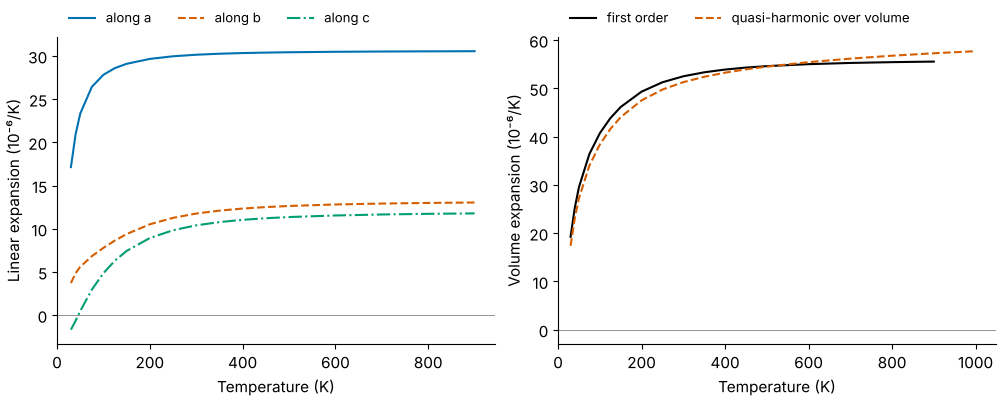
The coefficients of thermal expansion of F3, along the conventional cell's axes to first order (left) and of its volume (right). The first-order curves end before the strain from warming passes 1.7% in the mean or 3% in one direction. The quasi-harmonic curve ends where its least free energy leaves the volumes in the fit, or at 1,000 K.

#### The quasi-harmonic approximation over volume

At each of these volumes the cell's shape and the atoms were relaxed in the static potential, and the phonons were calculated again. Energies are in meV per atom, the static one being measured from the static minimum.

| Change (%) | Volume (Å³/atom) | Static energy | Static pressure (GPa) | Lowest mode (THz) | Mean (THz) | Phonons' free energy at 0 K | 300 K | 600 K | 900 K | In the fit |
| --- | --- | --- | --- | --- | --- | --- | --- | --- | --- | --- |
| −3.5 | 21.725 | 3.00 | 1.275 | 0.13 | 6.171 | 38.28 | −22.29 | −159.23 | −335.22 | yes |
| −2.0 | 22.063 | 0.94 | 0.687 | 0.13 | 6.105 | 37.87 | −23.44 | −161.40 | −338.44 | yes |
| −1.0 | 22.288 | 0.23 | 0.329 | 0.13 | 6.063 | 37.61 | −24.19 | −162.83 | −340.56 | yes |
| 0.0 | 22.513 | 0.00 | 0.000 | 0.12 | 6.022 | 37.36 | −24.97 | −164.30 | −342.74 | yes |
| 1.0 | 22.738 | 0.22 | −0.301 | 0.12 | 5.981 | 37.11 | −25.76 | −165.82 | −345.01 | yes |
| 2.0 | 22.963 | 0.83 | −0.573 | 0.11 | 5.944 | 36.87 | −26.51 | −167.24 | −347.10 | yes |
| 3.5 | 23.301 | 2.43 | −0.933 | 0.10 | 5.892 | 36.55 | −27.46 | −169.05 | −349.79 | yes |
| 5.0 | 23.639 | 4.75 | −1.263 | 0.09 | 5.840 | 36.23 | −28.46 | −170.95 | −352.62 | yes |
| 7.0 | 24.089 | 8.86 | −1.666 | 0.09 | 5.775 | 35.83 | −29.71 | −173.32 | −356.14 | yes |
| 9.5 | 24.652 | 15.48 | −2.087 | 0.07 | 5.698 | 35.35 | −31.31 | −176.39 | −360.70 | yes |

The static energy is fitted by a third-order Birch–Murnaghan curve, which gives the calculated pressures within 0.03 GPa, and the phonons' free energy by a parabola, which misses it at 300 K by at most 0.073 meV per atom. Their sum F is least at the equilibrium volume. There B = V·∂²F/∂V², α = (∂s/∂V)/B with s the entropy, and Cp = Cv + T·V·B·α².

| T (K) | Volume (Å³/atom) | B (GPa) | α volume (10⁻⁶/K) | The same to first order | Cp (J/(K mol of atoms)) |
| --- | --- | --- | --- | --- | --- |
| 0 | 22.6490 | 30.4 | 0.0 | 0.0 | 0.000 |
| 50 | 22.6637 | 30.3 | 27.2 | 29.5 | 9.400 |
| 75 | 22.6812 | 30.1 | 34.0 | 36.4 | 12.414 |
| 100 | 22.7017 | 30.0 | 38.3 | 40.7 | 14.714 |
| 125 | 22.7244 | 29.9 | 41.6 | 43.8 | 16.594 |
| 150 | 22.7485 | 29.7 | 44.0 | 46.1 | 18.125 |
| 200 | 22.8012 | 29.4 | 47.5 | 49.3 | 20.344 |
| 250 | 22.8568 | 29.1 | 49.7 | 51.3 | 21.777 |
| 300 | 22.9146 | 28.8 | 51.3 | 52.5 | 22.730 |
| 350 | 22.9739 | 28.5 | 52.4 | 53.3 | 23.390 |
| 400 | 23.0346 | 28.1 | 53.2 | 53.9 | 23.869 |
| 450 | 23.0968 | 27.8 | 53.9 | 54.3 | 24.230 |
| 500 | 23.1590 | 27.5 | 54.5 | 54.6 | 24.514 |
| 600 | 23.2871 | 26.9 | 55.4 | 55.0 | 24.935 |
| 700 | 23.4173 | 26.3 | 56.2 | 55.3 | 25.242 |
| 800 | 23.5497 | 25.7 | 56.8 | 55.4 | 25.485 |
| 900 | 23.6843 | 25.2 | 57.3 | 55.5 | 25.688 |
| 1000 | 23.8212 | 24.7 | 57.7 | none | 25.866 |

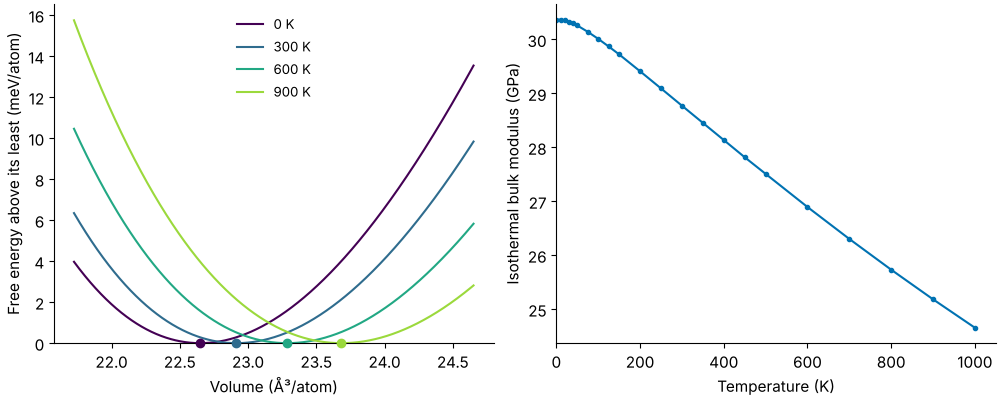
The fitted quasi-harmonic free energy of F3 against volume, each curve measured from its own lowest value, with a dot on each minimum that lies inside the range (left). The bulk modulus is the curvature at the minimum (right).

#### Error bars

The first-order calculation was repeated with a supercell of 728 atoms, a mesh of 8×4×4 and strains of ±1.0%. Its lowest mode is 0.15 THz. At 300 K the two runs give the following.

| Run | α along a (10⁻⁶/K) | along b | along c | α volume | γ = αBV/Cv | Static B (GPa) | Cp (J/(K mol of atoms)) | Entropy (J/(K mol of atoms)) |
| --- | --- | --- | --- | --- | --- | --- | --- | --- |
| Main | 30.14 | 11.76 | 10.39 | 52.50 | 1.00 | 31.57 | 22.74 | 35.85 |
| Repeated | 32.00 | 12.67 | 7.81 | 52.69 | 1.01 | 31.56 | 22.75 | 35.86 |

The fit over volume was repeated without an outer volume.

| Fit | B (GPa) | α volume (10⁻⁶/K) |
| --- | --- | --- |
| All volumes | 28.77 | 51.28 |
| Without the smallest | 28.52 | 51.93 |
| Without the largest | 28.94 | 50.77 |

| Value | Source | Arithmetic | Change |
| --- | --- | --- | --- |
| Volume expansion, first order (10⁻⁶/K) | supercell, mesh and strain | 52.69 − 52.50 | 0.19 |
| Volume expansion, first order (10⁻⁶/K) | the two theories | 51.28 − 52.50 | −1.22 |
| Volume expansion, quasi-harmonic over volume (10⁻⁶/K) | the two theories | 52.50 − 51.28 | 1.22 |
| Volume expansion, quasi-harmonic over volume (10⁻⁶/K) | the fit's range | 51.93 − 51.28 | 0.65 |
| Grüneisen parameter, αBV/Cv | supercell, mesh and strain | 1.01 − 1.00 | 0.01 |
| Grüneisen parameter, αBV/Cv | the two theories | −1.22 × 0.0191, which is BV/Cv in 10⁶ K | −0.02 |
| Cp (J/(K mol of atoms)) | supercell, mesh and strain | 22.75 − 22.74 | 0.01 |
| Cp (J/(K mol of atoms)) | the expansion's bar | 2 × 1.23/52.50 × 0.37, which is Cp − Cv | 0.02 |
| Vibrational entropy (J/(K mol of atoms)) | supercell, mesh and strain | 35.86 − 35.85 | 0.01 |
| Static bulk modulus (GPa) | supercell, mesh and strain | 31.56 − 31.57 | −0.01 |
| Bulk modulus, quasi-harmonic over volume (GPa) | the fit's range | 28.52 − 28.77 | −0.25 |

A value's bar is the root of the sum of the squares of its changes, and at least one in the last place that is printed.

### The polymorph's values

| At 300 K | Value | Error bar | The bar covers |
| --- | --- | --- | --- |
| Volume expansion, first order (10⁻⁶/K) | 52.5 | ±1.2 | supercell, mesh and strain; the two theories |
| Volume expansion, quasi-harmonic over volume (10⁻⁶/K) | 51.3 | ±1.4 | the two theories; the fit's range |
| Grüneisen parameter, αBV/Cv | 1.00 | ±0.02 | supercell, mesh and strain; the two theories |
| Cp (J/(K mol of atoms)) | 22.74 | ±0.02 | supercell, mesh and strain; the expansion's bar |
| Vibrational entropy (J/(K mol of atoms)) | 35.85 | ±0.01 | supercell, mesh and strain |
| Static bulk modulus (GPa) | 31.6 | ±0.1 | supercell, mesh and strain |
| Bulk modulus, quasi-harmonic over volume (GPa) | 28.8 | ±0.2 | the fit's range |
| Cp (J/(g K)) | 0.237 | ±0.001 | supercell, mesh and strain; the expansion's bar |
| Debye temperature of the hot limit, from the mean square frequency (K) | 469 | not calculated | nothing |

The linear expansion of F3 at 300 K, to first order and in 10⁻⁶/K, is:

| Run | Along a | Along b | Along c | Least principal value | Middle | Greatest |
| --- | --- | --- | --- | --- | --- | --- |
| Main | 30.1 | 11.8 | 10.4 | 10.0 | 11.3 | 31.2 |
| Repeated with other settings | 32.0 | 12.7 | 7.8 | 7.5 | 12.5 | 32.7 |

As a test, six supercells were drawn from the harmonic phonons' own distribution of displacements, with zero-point motion. This is the rms force that the harmonic constants miss in them, as a share of the whole, at the first of 100, 300 and 600 K where it passes 40%. The test's supercell is smaller than the phonons', and has harmonic constants of its own. A large share need not shift an element's mean frequency much.

| T (K) | All atoms of F3 | O | Ca | Br | Ba | Pb |
| --- | --- | --- | --- | --- | --- | --- |
| 600 | 37% | 37% | 41% | 42% | 37% | 37% |

No bar covers anharmonicity beyond the quasi-harmonic level or the functional's error. For Br in F3 42% of the rms force isn't harmonic at 600 K, so that element's motion is rough from there. No separate long-range electric term is added to the phonons, so the splitting of longitudinal from transverse optical modes is missing at Γ and rough near it. Values above room temperature assume that the phase survives.

## Thermal conductivity of the lattice of polymorph F3

The phonons here are calculated in the learned interatomic potential that was used for the structure search.

Phonons carry heat in two ways. Each mode travels as a particle until it is scattered, which gives κ = Σ c·v·v·τ/V from its heat capacity c, group velocity v and lifetime τ. Where branches lie closer together than their widths, heat also passes between them like a wave. That second part, the coherence, comes from the terms of the Green–Kubo formula that join two different branches at one wave vector, each weighted by a Lorentzian of their difference in frequency with the sum of their widths. It is negligible in simple crystals, but its share grows with temperature, and it can dominate in large or soft cells. Both need the modes' widths, and so the cubic part of the energy.

Polymorph F3's values are those of ordering F3-1 (P-1, 52 atoms) alone. It stands for 100% of the weight at 300 K, which is its own and that of any other orderings that weren't calculated and are assigned to it. It is periodic, so disorder among the sites isn't included.

### Polymorph F3

The structure (52 atoms in the primitive cell) is at rest in the potential, and its harmonic constants come from a supercell of 1872 atoms.

#### How anharmonic it is

Six supercells were drawn at each temperature from the harmonic phonons' own distribution of displacements, with zero-point motion and without modes under 0.3 THz. The measure is the rms of the force that the harmonic constants miss, over the rms of the whole force. The test's supercell is smaller than the phonons', and has harmonic constants of its own. Perturbation theory is taken here to be rough where that passes 0.4.

| T (K) | All atoms | O | Ca | Br | Ba | Pb |
| --- | --- | --- | --- | --- | --- | --- |
| 100 | 0.191 | 0.172 | 0.204 | 0.228 | 0.219 | 0.211 |
| 300 | 0.266 | 0.262 | 0.239 | 0.316 | 0.272 | 0.268 |
| 600 | 0.375 | 0.366 | 0.414 | 0.423 | 0.373 | 0.370 |

#### Third-order force constants

Each atom of the primitive cell was moved by ±0.03 Å along each axis, together with each atom within 6.42 Å of it, in a supercell of 104 atoms. That took 92,088 supercells. From the force F on a third atom, Φ = −[F(+,+) − F(+,−) − F(−,+) + F(−,−)]/(4h²), where h is the step. The constants were kept for the 70,510 ordered sets of three atoms, the first in the primitive cell, that all lie within that range of one another. They should not depend on the order of the three, and averaging over the orders changed them by 1.65%. They should also sum to zero over any one atom, since moving the whole crystal costs nothing. The cut-off breaks that rule slightly, and restoring it changed them by 1.34%.

#### Widths

A mode decays into two others, or merges with one, at a rate given by the golden rule, and its width is that rate over 2π. The sum runs over a mesh of 84 wave vectors, of which 43 are distinct, with tetrahedra for the conservation of energy. Natural isotopes add a width that doesn't depend on temperature. Widths here are full widths in THz, and a lifetime is τ = 1/(2π × width). These are the optical modes at Γ. The rule fails for a mode that is wider than its frequency, and overstates the isotopes' width in a flat branch. No separate long-range electric term is added to the phonons, so the splitting of longitudinal from transverse optical modes is missing at Γ and rough near it.

| Mode | THz | Width at 100 K | 300 K | 600 K | From isotopes | Lifetime at 300 K (ps) |
| --- | --- | --- | --- | --- | --- | --- |
| 4 | 0.75 | 0.0164 | 0.0523 | 0.1054 | 0.0000 | 3.04 |
| 5 | 0.87 | 0.0177 | 0.0565 | 0.1139 | 0.0000 | 2.82 |
| 6 | 0.98 | 0.0062 | 0.0204 | 0.0414 | 0.0000 | 7.82 |
| 7 | 0.99 | 0.0067 | 0.0225 | 0.0459 | 0.0000 | 7.05 |
| 8 | 1.08 | 0.0102 | 0.0345 | 0.0703 | 0.0000 | 4.61 |
| 9 | 1.10 | 0.0135 | 0.0436 | 0.0879 | 0.0000 | 3.65 |
| 10 | 1.16 | 0.0112 | 0.0396 | 0.0813 | 0.0000 | 4.02 |
| 11 | 1.17 | 0.0093 | 0.0307 | 0.0622 | 0.0000 | 5.18 |
| 12 | 1.21 | 0.0176 | 0.0578 | 0.1171 | 0.0001 | 2.75 |
| 13 | 1.30 | 0.0146 | 0.0467 | 0.0942 | 0.0001 | 3.40 |
| 14 | 1.32 | 0.0166 | 0.0555 | 0.1126 | 0.0001 | 2.87 |
| 15 | 1.35 | 0.0062 | 0.0225 | 0.0467 | 0.0000 | 7.07 |
| 16 | 1.38 | 0.0116 | 0.0388 | 0.0789 | 0.0001 | 4.10 |
| 17 | 1.40 | 0.0118 | 0.0390 | 0.0793 | 0.0001 | 4.07 |
| 18 | 1.40 | 0.0125 | 0.0410 | 0.0832 | 0.0001 | 3.87 |
| 19 | 1.44 | 0.0126 | 0.0421 | 0.0855 | 0.0001 | 3.77 |
| 20 | 1.53 | 0.0149 | 0.0498 | 0.1012 | 0.0002 | 3.18 |
| 21 | 1.54 | 0.0093 | 0.0307 | 0.0624 | 0.0002 | 5.15 |
| 22 | 1.57 | 0.0108 | 0.0373 | 0.0762 | 0.0001 | 4.26 |
| 23 | 1.60 | 0.0056 | 0.0197 | 0.0405 | 0.0001 | 8.04 |
| 24 | 1.62 | 0.0065 | 0.0225 | 0.0463 | 0.0001 | 7.04 |
| 25 | 1.65 | 0.0086 | 0.0298 | 0.0610 | 0.0001 | 5.33 |
| 26 | 1.68 | 0.0099 | 0.0324 | 0.0658 | 0.0004 | 4.86 |
| 27 | 1.71 | 0.0083 | 0.0287 | 0.0591 | 0.0003 | 5.49 |
| 28 | 1.72 | 0.0079 | 0.0273 | 0.0560 | 0.0001 | 5.80 |
| 29 | 1.77 | 0.0114 | 0.0382 | 0.0779 | 0.0004 | 4.13 |
| 30 | 1.80 | 0.0141 | 0.0466 | 0.0947 | 0.0003 | 3.39 |
| 31 | 1.82 | 0.0157 | 0.0507 | 0.1028 | 0.0010 | 3.08 |
| 32 | 1.83 | 0.0212 | 0.0681 | 0.1377 | 0.0005 | 2.32 |
| 33 | 1.86 | 0.0167 | 0.0539 | 0.1092 | 0.0003 | 2.94 |
| 34 | 1.88 | 0.0174 | 0.0554 | 0.1120 | 0.0007 | 2.84 |
| 35 | 1.90 | 0.0165 | 0.0536 | 0.1088 | 0.0008 | 2.93 |
| 36 | 1.92 | 0.0202 | 0.0664 | 0.1350 | 0.0005 | 2.38 |
| 37 | 1.95 | 0.0202 | 0.0650 | 0.1317 | 0.0002 | 2.44 |
| 38 | 1.98 | 0.0121 | 0.0420 | 0.0863 | 0.0002 | 3.77 |
| 39 | 1.99 | 0.0122 | 0.0417 | 0.0854 | 0.0001 | 3.80 |
| 40 | 2.05 | 0.0154 | 0.0510 | 0.1038 | 0.0003 | 3.10 |
| 41 | 2.07 | 0.0187 | 0.0595 | 0.1204 | 0.0007 | 2.64 |
| 42 | 2.08 | 0.0154 | 0.0497 | 0.1008 | 0.0005 | 3.17 |
| 43 | 2.10 | 0.0134 | 0.0446 | 0.0909 | 0.0008 | 3.51 |
| 44 | 2.13 | 0.0158 | 0.0531 | 0.1087 | 0.0005 | 2.97 |
| 45 | 2.16 | 0.0186 | 0.0626 | 0.1278 | 0.0003 | 2.53 |
| 46 | 2.17 | 0.0201 | 0.0672 | 0.1371 | 0.0003 | 2.36 |
| 47 | 2.20 | 0.0226 | 0.0727 | 0.1474 | 0.0003 | 2.18 |
| 48 | 2.29 | 0.0119 | 0.0404 | 0.0826 | 0.0002 | 3.92 |
| 49 | 2.29 | 0.0159 | 0.0538 | 0.1098 | 0.0002 | 2.95 |
| 50 | 2.31 | 0.0165 | 0.0532 | 0.1080 | 0.0014 | 2.92 |
| 51 | 2.34 | 0.0225 | 0.0718 | 0.1456 | 0.0005 | 2.20 |
| 52 | 2.36 | 0.0232 | 0.0761 | 0.1550 | 0.0006 | 2.07 |
| 53 | 2.41 | 0.0136 | 0.0468 | 0.0963 | 0.0002 | 3.38 |
| 54 | 2.43 | 0.0147 | 0.0505 | 0.1036 | 0.0004 | 3.13 |
| 55 | 2.49 | 0.0170 | 0.0593 | 0.1219 | 0.0003 | 2.67 |
| 56 | 2.52 | 0.0367 | 0.1158 | 0.2344 | 0.0006 | 1.37 |
| 57 | 2.53 | 0.0270 | 0.0869 | 0.1763 | 0.0002 | 1.83 |
| 58 | 2.62 | 0.0241 | 0.0748 | 0.1509 | 0.0003 | 2.12 |
| 59 | 2.65 | 0.0207 | 0.0662 | 0.1339 | 0.0029 | 2.31 |
| 60 | 2.65 | 0.0162 | 0.0515 | 0.1042 | 0.0028 | 2.93 |
| 61 | 2.65 | 0.0390 | 0.1245 | 0.2519 | 0.0014 | 1.26 |
| 62 | 2.69 | 0.0368 | 0.1195 | 0.2423 | 0.0004 | 1.33 |
| 63 | 2.82 | 0.0204 | 0.0697 | 0.1433 | 0.0003 | 2.27 |
| 64 | 2.89 | 0.0408 | 0.1329 | 0.2696 | 0.0009 | 1.19 |
| 65 | 2.97 | 0.0493 | 0.1581 | 0.3201 | 0.0029 | 0.989 |
| 66 | 3.14 | 0.0239 | 0.0830 | 0.1710 | 0.0000 | 1.92 |
| 67 | 3.32 | 0.0348 | 0.1135 | 0.2304 | 0.0021 | 1.38 |
| 68 | 3.38 | 0.0406 | 0.1255 | 0.2528 | 0.0019 | 1.25 |
| 69 | 3.42 | 0.0201 | 0.0713 | 0.1470 | 0.0000 | 2.23 |
| 70 | 3.52 | 0.0315 | 0.0981 | 0.1984 | 0.0018 | 1.59 |
| 71 | 3.61 | 0.0257 | 0.0836 | 0.1708 | 0.0026 | 1.85 |
| 72 | 3.69 | 0.0377 | 0.1165 | 0.2350 | 0.0047 | 1.31 |
| 73 | 3.79 | 0.0215 | 0.0736 | 0.1518 | 0.0008 | 2.14 |
| 74 | 3.94 | 0.0343 | 0.1123 | 0.2285 | 0.0007 | 1.41 |
| 75 | 3.94 | 0.0341 | 0.1124 | 0.2289 | 0.0009 | 1.40 |
| 76 | 4.08 | 0.0206 | 0.0668 | 0.1361 | 0.0004 | 2.37 |
| 77 | 4.15 | 0.0400 | 0.1288 | 0.2611 | 0.0018 | 1.22 |
| 78 | 4.16 | 0.0704 | 0.2195 | 0.4433 | 0.0005 | 0.723 |
| 79 | 4.21 | 0.0790 | 0.2423 | 0.4881 | 0.0116 | 0.627 |
| 80 | 4.30 | 0.0204 | 0.0653 | 0.1329 | 0.0015 | 2.38 |
| 81 | 4.52 | 0.0235 | 0.0804 | 0.1647 | 0.0003 | 1.97 |
| 82 | 4.57 | 0.0364 | 0.1231 | 0.2527 | 0.0030 | 1.26 |
| 83 | 4.62 | 0.0268 | 0.0909 | 0.1856 | 0.0005 | 1.74 |
| 84 | 4.73 | 0.0266 | 0.0955 | 0.1971 | 0.0031 | 1.62 |
| 85 | 4.80 | 0.0159 | 0.0557 | 0.1148 | 0.0011 | 2.80 |
| 86 | 4.90 | 0.0246 | 0.0844 | 0.1730 | 0.0004 | 1.88 |
| 87 | 4.99 | 0.0303 | 0.1095 | 0.2265 | 0.0010 | 1.44 |
| 88 | 5.13 | 0.0262 | 0.0946 | 0.1952 | 0.0017 | 1.65 |
| 89 | 5.54 | 0.0601 | 0.1791 | 0.3594 | 0.0000 | 0.889 |
| 90 | 5.58 | 0.0606 | 0.1763 | 0.3528 | 0.0560 | 0.685 |
| 91 | 6.52 | 0.1034 | 0.3554 | 0.7317 | 0.0050 | 0.442 |
| 92 | 6.56 | 0.0794 | 0.2935 | 0.6124 | 0.0023 | 0.538 |
| 93 | 6.62 | 0.0975 | 0.3602 | 0.7486 | 0.0002 | 0.442 |
| 94 | 6.79 | 0.0449 | 0.1837 | 0.3892 | 0.0425 | 0.704 |
| 95 | 6.85 | 0.0791 | 0.3074 | 0.6450 | 0.0128 | 0.497 |
| 96 | 6.97 | 0.0900 | 0.3407 | 0.7163 | 0.0033 | 0.463 |
| 97 | 7.16 | 0.0664 | 0.2261 | 0.4636 | 0.0053 | 0.688 |
| 98 | 7.19 | 0.0820 | 0.3380 | 0.7164 | 0.0041 | 0.465 |
| 99 | 7.30 | 0.0553 | 0.2035 | 0.4233 | 0.0155 | 0.727 |
| 100 | 7.32 | 0.0591 | 0.2494 | 0.5303 | 0.0458 | 0.539 |
| 101 | 7.47 | 0.0720 | 0.3195 | 0.6880 | 0.0163 | 0.474 |
| 102 | 7.62 | 0.0625 | 0.2388 | 0.4993 | 0.0000 | 0.666 |
| 103 | 7.79 | 0.1316 | 0.5672 | 1.2165 | 0.0015 | 0.280 |
| 104 | 7.88 | 0.1109 | 0.4130 | 0.8597 | 0.0038 | 0.382 |
| 105 | 7.92 | 0.1067 | 0.4123 | 0.8654 | 0.0004 | 0.386 |
| 106 | 8.05 | 0.1050 | 0.4134 | 0.8712 | 0.0060 | 0.379 |
| 107 | 8.06 | 0.1066 | 0.3916 | 0.8193 | 0.0023 | 0.404 |
| 108 | 8.32 | 0.1439 | 0.4774 | 0.9774 | 0.0004 | 0.333 |
| 109 | 8.39 | 0.1451 | 0.4451 | 0.9038 | 0.0061 | 0.353 |
| 110 | 8.70 | 0.1329 | 0.4570 | 0.9445 | 0.0019 | 0.347 |
| 111 | 8.83 | 0.1359 | 0.3996 | 0.8024 | 0.0012 | 0.397 |
| 112 | 9.04 | 0.1078 | 0.3466 | 0.7082 | 0.0044 | 0.454 |
| 113 | 9.15 | 0.1090 | 0.3266 | 0.6570 | 0.0039 | 0.481 |
| 114 | 9.30 | 0.1231 | 0.3628 | 0.7278 | 0.0118 | 0.425 |
| 115 | 9.39 | 0.1318 | 0.4275 | 0.8746 | 0.0030 | 0.370 |
| 116 | 9.52 | 0.1730 | 0.5058 | 1.0140 | 0.0000 | 0.315 |
| 117 | 9.55 | 0.1811 | 0.5369 | 1.0792 | 0.0005 | 0.296 |
| 118 | 9.82 | 0.1246 | 0.3753 | 0.7563 | 0.0033 | 0.420 |
| 119 | 9.83 | 0.0862 | 0.2595 | 0.5226 | 0.0054 | 0.601 |
| 120 | 10.18 | 0.1328 | 0.3788 | 0.7570 | 0.0012 | 0.419 |
| 121 | 10.32 | 0.1622 | 0.4675 | 0.9360 | 0.0013 | 0.340 |
| 122 | 10.43 | 0.1533 | 0.4511 | 0.9053 | 0.0032 | 0.350 |
| 123 | 10.58 | 0.1217 | 0.3880 | 0.7864 | 0.0076 | 0.402 |
| 124 | 10.59 | 0.1777 | 0.5115 | 1.0233 | 0.0025 | 0.310 |
| 125 | 10.72 | 0.1062 | 0.3216 | 0.6480 | 0.0023 | 0.491 |
| 126 | 11.02 | 0.1753 | 0.5079 | 1.0175 | 0.0016 | 0.312 |
| 127 | 11.09 | 0.1349 | 0.3949 | 0.7924 | 0.0011 | 0.402 |
| 128 | 11.23 | 0.1551 | 0.4469 | 0.8941 | 0.0022 | 0.354 |
| 129 | 11.52 | 0.1645 | 0.4646 | 0.9268 | 0.0014 | 0.342 |
| 130 | 11.64 | 0.1520 | 0.4426 | 0.8868 | 0.0002 | 0.359 |
| 131 | 11.67 | 0.1847 | 0.4996 | 0.9916 | 0.0012 | 0.318 |
| 132 | 11.81 | 0.1661 | 0.4372 | 0.8634 | 0.0031 | 0.361 |
| 133 | 11.99 | 0.1994 | 0.5099 | 1.0037 | 0.0018 | 0.311 |
| 134 | 12.05 | 0.1574 | 0.4160 | 0.8222 | 0.0009 | 0.382 |
| 135 | 12.19 | 0.1585 | 0.4385 | 0.8723 | 0.0027 | 0.361 |
| 136 | 12.34 | 0.1631 | 0.4558 | 0.9076 | 0.0021 | 0.348 |
| 137 | 12.45 | 0.1404 | 0.3989 | 0.7962 | 0.0012 | 0.398 |
| 138 | 12.59 | 0.2166 | 0.5703 | 1.1276 | 0.0028 | 0.278 |
| 139 | 12.94 | 0.2230 | 0.5694 | 1.1179 | 0.0010 | 0.279 |
| 140 | 13.08 | 0.2201 | 0.5758 | 1.1374 | 0.0007 | 0.276 |
| 141 | 13.15 | 0.2482 | 0.6352 | 1.2501 | 0.0011 | 0.250 |
| 142 | 13.19 | 0.1972 | 0.5147 | 1.0152 | 0.0009 | 0.309 |
| 143 | 13.47 | 0.2248 | 0.5736 | 1.1270 | 0.0016 | 0.277 |
| 144 | 13.73 | 0.3025 | 0.6689 | 1.2859 | 0.0029 | 0.237 |
| 145 | 13.87 | 0.2253 | 0.5563 | 1.0880 | 0.0013 | 0.285 |
| 146 | 14.15 | 0.2110 | 0.5174 | 1.0099 | 0.0023 | 0.306 |
| 147 | 14.50 | 0.2341 | 0.5041 | 0.9620 | 0.0046 | 0.313 |
| 148 | 14.51 | 0.2673 | 0.6041 | 1.1630 | 0.0023 | 0.262 |
| 149 | 14.84 | 0.2161 | 0.4628 | 0.8822 | 0.0073 | 0.339 |
| 150 | 15.00 | 0.3519 | 0.6950 | 1.3073 | 0.0050 | 0.227 |
| 151 | 15.07 | 0.3705 | 0.7268 | 1.3656 | 0.0049 | 0.218 |
| 152 | 15.13 | 0.1720 | 0.3738 | 0.7140 | 0.0044 | 0.421 |
| 153 | 15.57 | 0.2817 | 0.5730 | 1.0811 | 0.0092 | 0.273 |
| 154 | 15.91 | 0.2930 | 0.5742 | 1.0760 | 0.0133 | 0.271 |
| 155 | 15.92 | 1.0468 | 1.8787 | 3.4669 | 0.0070 | 0.0844 |
| 156 | 16.19 | 0.6129 | 1.1100 | 2.0502 | 0.0094 | 0.142 |

Over the whole mesh at 300 K, with the branches numbered by frequency and the means weighted by heat capacity:

| Branch | Mean THz | Heat capacity (kJ/(m³ K)) | Mean speed (km/s) | Mean width (THz) | Particle conductivity (mW/(m K)) |
| --- | --- | --- | --- | --- | --- |
| 1 | 0.56 | 11.6 | 1.166 | 0.0265 | 59.3 |
| 2 | 0.67 | 11.6 | 1.114 | 0.0280 | 67.0 |
| 3 | 0.77 | 11.6 | 0.784 | 0.0345 | 24.2 |
| 4 | 0.84 | 11.8 | 0.628 | 0.0365 | 11.7 |
| 5 | 0.93 | 11.8 | 0.563 | 0.0381 | 7.7 |
| 6 | 0.98 | 11.8 | 0.543 | 0.0354 | 8.5 |
| 7 | 1.04 | 11.8 | 0.500 | 0.0351 | 7.0 |
| 8 | 1.08 | 11.8 | 0.476 | 0.0404 | 5.5 |
| 9 | 1.14 | 11.8 | 0.440 | 0.0387 | 3.9 |
| 10 | 1.18 | 11.8 | 0.381 | 0.0404 | 2.9 |
| 11 | 1.22 | 11.8 | 0.410 | 0.0372 | 3.4 |
| 12 | 1.26 | 11.8 | 0.373 | 0.0404 | 2.9 |
| 13 | 1.30 | 11.8 | 0.297 | 0.0434 | 1.6 |
| 14 | 1.34 | 11.7 | 0.340 | 0.0399 | 2.4 |
| 15 | 1.37 | 11.7 | 0.271 | 0.0409 | 1.4 |
| 16 | 1.40 | 11.7 | 0.287 | 0.0392 | 1.6 |
| 17 | 1.43 | 11.7 | 0.267 | 0.0398 | 1.4 |
| 18 | 1.47 | 11.7 | 0.260 | 0.0397 | 1.4 |
| 19 | 1.50 | 11.7 | 0.257 | 0.0377 | 1.4 |
| 20 | 1.53 | 11.7 | 0.241 | 0.0403 | 1.1 |
| 21 | 1.55 | 11.7 | 0.241 | 0.0376 | 1.2 |
| 22 | 1.58 | 11.7 | 0.256 | 0.0352 | 1.4 |
| 23 | 1.61 | 11.7 | 0.244 | 0.0372 | 1.3 |
| 24 | 1.64 | 11.7 | 0.202 | 0.0355 | 1.0 |
| 25 | 1.66 | 11.7 | 0.215 | 0.0366 | 1.1 |
| 26 | 1.69 | 11.7 | 0.203 | 0.0388 | 0.8 |
| 27 | 1.71 | 11.7 | 0.216 | 0.0391 | 1.0 |
| 28 | 1.74 | 11.7 | 0.198 | 0.0394 | 0.7 |
| 29 | 1.76 | 11.7 | 0.194 | 0.0377 | 0.8 |
| 30 | 1.78 | 11.7 | 0.175 | 0.0398 | 0.6 |
| 31 | 1.80 | 11.7 | 0.206 | 0.0410 | 0.9 |
| 32 | 1.83 | 11.7 | 0.197 | 0.0394 | 0.8 |
| 33 | 1.85 | 11.7 | 0.181 | 0.0422 | 0.6 |
| 34 | 1.87 | 11.7 | 0.205 | 0.0443 | 0.7 |
| 35 | 1.90 | 11.7 | 0.180 | 0.0458 | 0.5 |
| 36 | 1.92 | 11.7 | 0.202 | 0.0469 | 0.7 |
| 37 | 1.95 | 11.7 | 0.217 | 0.0485 | 0.7 |
| 38 | 1.98 | 11.7 | 0.184 | 0.0493 | 0.5 |
| 39 | 2.01 | 11.7 | 0.202 | 0.0489 | 0.7 |
| 40 | 2.03 | 11.7 | 0.234 | 0.0518 | 0.8 |
| 41 | 2.06 | 11.7 | 0.202 | 0.0520 | 0.6 |
| 42 | 2.09 | 11.7 | 0.201 | 0.0543 | 0.6 |
| 43 | 2.12 | 11.7 | 0.229 | 0.0564 | 0.7 |
| 44 | 2.15 | 11.7 | 0.233 | 0.0612 | 0.7 |
| 45 | 2.17 | 11.7 | 0.219 | 0.0605 | 0.6 |
| 46 | 2.21 | 11.7 | 0.216 | 0.0622 | 0.6 |
| 47 | 2.24 | 11.7 | 0.205 | 0.0603 | 0.6 |
| 48 | 2.28 | 11.7 | 0.194 | 0.0593 | 0.5 |
| 49 | 2.31 | 11.7 | 0.194 | 0.0601 | 0.5 |
| 50 | 2.34 | 11.7 | 0.230 | 0.0568 | 0.7 |
| 51 | 2.37 | 11.7 | 0.242 | 0.0600 | 0.8 |
| 52 | 2.40 | 11.6 | 0.254 | 0.0606 | 0.8 |
| 53 | 2.43 | 11.6 | 0.230 | 0.0650 | 0.6 |
| 54 | 2.46 | 11.6 | 0.211 | 0.0683 | 0.5 |
| 55 | 2.50 | 11.6 | 0.239 | 0.0768 | 0.6 |
| 56 | 2.53 | 11.6 | 0.240 | 0.0808 | 0.6 |
| 57 | 2.57 | 11.6 | 0.293 | 0.0914 | 0.8 |
| 58 | 2.61 | 11.6 | 0.271 | 0.0881 | 0.7 |
| 59 | 2.66 | 11.6 | 0.183 | 0.1095 | 0.3 |
| 60 | 2.69 | 11.6 | 0.193 | 0.1136 | 0.3 |
| 61 | 2.73 | 11.6 | 0.254 | 0.1064 | 0.5 |
| 62 | 2.78 | 11.6 | 0.372 | 0.0951 | 1.2 |
| 63 | 2.86 | 11.6 | 0.314 | 0.1099 | 0.8 |
| 64 | 2.92 | 11.6 | 0.408 | 0.1217 | 1.0 |
| 65 | 2.99 | 11.6 | 0.350 | 0.1374 | 1.0 |
| 66 | 3.06 | 11.6 | 0.324 | 0.1206 | 0.8 |
| 67 | 3.28 | 11.5 | 0.301 | 0.1046 | 0.7 |
| 68 | 3.35 | 11.5 | 0.298 | 0.1083 | 0.6 |
| 69 | 3.46 | 11.5 | 0.195 | 0.1149 | 0.3 |
| 70 | 3.51 | 11.5 | 0.209 | 0.1030 | 0.3 |
| 71 | 3.61 | 11.5 | 0.247 | 0.0990 | 0.5 |
| 72 | 3.68 | 11.5 | 0.210 | 0.1037 | 0.3 |
| 73 | 3.76 | 11.4 | 0.176 | 0.0765 | 0.3 |
| 74 | 3.88 | 11.4 | 0.199 | 0.0949 | 0.3 |
| 75 | 3.96 | 11.4 | 0.238 | 0.0983 | 0.4 |
| 76 | 4.03 | 11.4 | 0.252 | 0.1039 | 0.5 |
| 77 | 4.12 | 11.4 | 0.208 | 0.1035 | 0.3 |
| 78 | 4.19 | 11.4 | 0.248 | 0.1450 | 0.4 |
| 79 | 4.27 | 11.3 | 0.198 | 0.2041 | 0.1 |
| 80 | 4.33 | 11.3 | 0.222 | 0.1622 | 0.2 |
| 81 | 4.46 | 11.3 | 0.242 | 0.1149 | 0.4 |
| 82 | 4.55 | 11.3 | 0.231 | 0.1033 | 0.4 |
| 83 | 4.64 | 11.3 | 0.271 | 0.1071 | 0.5 |
| 84 | 4.70 | 11.3 | 0.256 | 0.0910 | 0.5 |
| 85 | 4.79 | 11.2 | 0.188 | 0.0798 | 0.3 |
| 86 | 4.84 | 11.2 | 0.190 | 0.0855 | 0.3 |
| 87 | 5.02 | 11.2 | 0.171 | 0.1253 | 0.2 |
| 88 | 5.09 | 11.2 | 0.216 | 0.1117 | 0.3 |
| 89 | 5.61 | 11.0 | 0.193 | 0.2294 | 0.1 |
| 90 | 5.67 | 11.0 | 0.301 | 0.2148 | 0.3 |
| 91 | 6.50 | 10.8 | 0.365 | 0.3281 | 0.3 |
| 92 | 6.57 | 10.8 | 0.348 | 0.3598 | 0.2 |
| 93 | 6.72 | 10.7 | 0.359 | 0.2888 | 0.3 |
| 94 | 6.80 | 10.7 | 0.240 | 0.2666 | 0.2 |
| 95 | 6.89 | 10.7 | 0.347 | 0.3205 | 0.3 |
| 96 | 7.00 | 10.6 | 0.326 | 0.3249 | 0.2 |
| 97 | 7.09 | 10.6 | 0.490 | 0.2990 | 0.6 |
| 98 | 7.19 | 10.6 | 0.310 | 0.3115 | 0.2 |
| 99 | 7.26 | 10.6 | 0.334 | 0.3128 | 0.3 |
| 100 | 7.33 | 10.5 | 0.289 | 0.2377 | 0.3 |
| 101 | 7.48 | 10.5 | 0.136 | 0.3132 | 0.0 |
| 102 | 7.56 | 10.5 | 0.239 | 0.2939 | 0.1 |
| 103 | 7.74 | 10.4 | 0.502 | 0.4107 | 0.4 |
| 104 | 7.86 | 10.4 | 0.337 | 0.4251 | 0.2 |
| 105 | 7.98 | 10.3 | 0.594 | 0.4229 | 0.6 |
| 106 | 8.07 | 10.3 | 0.522 | 0.4197 | 0.5 |
| 107 | 8.21 | 10.2 | 0.535 | 0.3774 | 0.5 |
| 108 | 8.37 | 10.2 | 0.455 | 0.4140 | 0.3 |
| 109 | 8.52 | 10.1 | 0.603 | 0.4486 | 0.5 |
| 110 | 8.75 | 10.0 | 0.533 | 0.4277 | 0.4 |
| 111 | 8.89 | 10.0 | 0.487 | 0.4087 | 0.4 |
| 112 | 9.01 | 9.9 | 0.440 | 0.3787 | 0.3 |
| 113 | 9.16 | 9.9 | 0.393 | 0.3416 | 0.3 |
| 114 | 9.30 | 9.8 | 0.195 | 0.3874 | 0.1 |
| 115 | 9.42 | 9.8 | 0.358 | 0.4313 | 0.2 |
| 116 | 9.64 | 9.7 | 0.435 | 0.4770 | 0.3 |
| 117 | 9.69 | 9.7 | 0.376 | 0.4191 | 0.2 |
| 118 | 9.82 | 9.6 | 0.370 | 0.3382 | 0.3 |
| 119 | 9.97 | 9.6 | 0.533 | 0.4128 | 0.6 |
| 120 | 10.13 | 9.5 | 0.637 | 0.4339 | 0.6 |
| 121 | 10.29 | 9.5 | 0.565 | 0.4495 | 0.4 |
| 122 | 10.41 | 9.4 | 0.501 | 0.4242 | 0.4 |
| 123 | 10.50 | 9.4 | 0.462 | 0.4382 | 0.3 |
| 124 | 10.60 | 9.3 | 0.403 | 0.4218 | 0.3 |
| 125 | 10.78 | 9.3 | 0.475 | 0.5010 | 0.4 |
| 126 | 10.90 | 9.2 | 0.591 | 0.4609 | 0.5 |
| 127 | 11.08 | 9.1 | 0.447 | 0.4817 | 0.2 |
| 128 | 11.22 | 9.1 | 0.474 | 0.4534 | 0.3 |
| 129 | 11.56 | 8.9 | 0.476 | 0.5055 | 0.3 |
| 130 | 11.70 | 8.9 | 0.344 | 0.5051 | 0.2 |
| 131 | 11.81 | 8.8 | 0.432 | 0.4749 | 0.2 |
| 132 | 11.90 | 8.8 | 0.528 | 0.4679 | 0.3 |
| 133 | 12.01 | 8.7 | 0.618 | 0.4589 | 0.5 |
| 134 | 12.18 | 8.7 | 0.702 | 0.4632 | 0.6 |
| 135 | 12.33 | 8.6 | 0.507 | 0.4937 | 0.3 |
| 136 | 12.43 | 8.6 | 0.738 | 0.5006 | 0.7 |
| 137 | 12.57 | 8.5 | 0.814 | 0.5490 | 0.8 |
| 138 | 12.72 | 8.4 | 0.896 | 0.5513 | 1.5 |
| 139 | 12.93 | 8.4 | 0.872 | 0.5521 | 0.9 |
| 140 | 13.20 | 8.2 | 0.897 | 0.5318 | 0.8 |
| 141 | 13.35 | 8.2 | 0.875 | 0.5616 | 0.7 |
| 142 | 13.55 | 8.1 | 0.842 | 0.5703 | 0.7 |
| 143 | 13.75 | 8.0 | 0.728 | 0.5887 | 0.5 |
| 144 | 13.97 | 7.9 | 0.825 | 0.5645 | 0.7 |
| 145 | 14.12 | 7.8 | 0.787 | 0.5438 | 0.8 |
| 146 | 14.25 | 7.8 | 0.681 | 0.5447 | 0.6 |
| 147 | 14.45 | 7.7 | 0.743 | 0.5673 | 0.5 |
| 148 | 14.63 | 7.6 | 0.850 | 0.5516 | 0.7 |
| 149 | 14.81 | 7.5 | 0.625 | 0.5411 | 0.4 |
| 150 | 14.94 | 7.5 | 0.472 | 0.6365 | 0.2 |
| 151 | 15.07 | 7.4 | 0.741 | 0.5860 | 0.5 |
| 152 | 15.23 | 7.4 | 0.910 | 0.4591 | 1.0 |
| 153 | 15.52 | 7.2 | 0.626 | 0.6414 | 0.3 |
| 154 | 15.68 | 7.2 | 0.629 | 0.8422 | 0.2 |
| 155 | 15.83 | 7.1 | 0.407 | 0.8287 | 0.1 |
| 156 | 16.05 | 7.0 | 0.652 | 0.9731 | 0.2 |

The heat capacity comes to 1.65 MJ/(m³ K), and the last column to 0.287 W/(m K). The mean mode moves at 0.37 km/s and has a width of 0.21 THz, against a mean spacing between branches of 16.25/156 = 0.10 THz. Weighted by the particle conductivity, the median speed is 1.17 km/s, the median lifetime 6.1 ps and the median mean free path 6.6 nm.

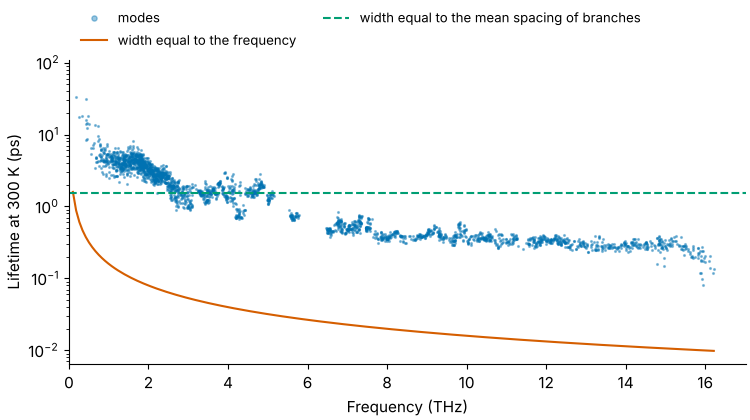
The lifetimes at 300 K of 2,500 modes of F3, picked at random from the mesh's distinct wave vectors. Modes below the dashed line overlap their neighbours, as do some above it where branches crowd. Below the solid line a mode would hardly oscillate, and none of those drawn lies there.

#### The conductivity

Conductivities are in W/(m K). x, y and z are the Cartesian axes in which the conventional cell's unit vectors are a = (1.000, 0.000, 0.001), b = (−0.007, 1.000, 0.000), c = (−0.023, −0.029, 0.999).

| T (K) | xx | yy | zz | yz | xz | xy | Mean as particles | Mean between branches | Mean in total | Width ÷ frequency, capped at 100%, mean by heat capacity |
| --- | --- | --- | --- | --- | --- | --- | --- | --- | --- | --- |
| 50 | 1.470 | 2.025 | 2.087 | 0.059 | −0.160 | 0.019 | 1.801 | 0.059 | 1.861 | 0.4% |
| 100 | 0.757 | 1.067 | 1.069 | 0.036 | −0.109 | 0.001 | 0.842 | 0.122 | 0.964 | 0.9% |
| 150 | 0.578 | 0.818 | 0.817 | 0.034 | −0.104 | −0.004 | 0.561 | 0.177 | 0.738 | 1.6% |
| 200 | 0.503 | 0.712 | 0.710 | 0.033 | −0.103 | −0.007 | 0.424 | 0.217 | 0.642 | 2.2% |
| 300 | 0.434 | 0.613 | 0.613 | 0.031 | −0.102 | −0.010 | 0.287 | 0.266 | 0.553 | 3.4% |
| 400 | 0.400 | 0.564 | 0.563 | 0.028 | −0.099 | −0.011 | 0.217 | 0.292 | 0.509 | 4.6% |
| 500 | 0.378 | 0.534 | 0.533 | 0.026 | −0.096 | −0.012 | 0.174 | 0.307 | 0.481 | 5.8% |
| 600 | 0.364 | 0.512 | 0.511 | 0.024 | −0.094 | −0.012 | 0.146 | 0.317 | 0.463 | 7.0% |
| 750 | 0.350 | 0.490 | 0.489 | 0.021 | −0.090 | −0.011 | 0.117 | 0.326 | 0.443 | 8.8% |
| 900 | 0.340 | 0.475 | 0.473 | 0.019 | −0.086 | −0.010 | 0.098 | 0.332 | 0.429 | 10.5% |

At 300 K the principal values are 0.388, 0.597 and 0.675, and the terms between branches give 48% of the mean. From 300 to 600 K the mean goes as T to the power −0.26, where particles with a classical heat capacity would give −1. The value at 50 K hangs on few modes, and is the least sure.

With the heat capacity C, the mean conductivity gives the diffusivity κ/C, which sets how fast a change of temperature spreads, and the effusivity √(κC), which sets how much heat a surface takes up.

| T (K) | κ (W/(m K)) | C (MJ/(m³ K)) | Diffusivity (mm²/s) | Effusivity (W √s/(m² K)) |
| --- | --- | --- | --- | --- |
| 100 | 0.964 | 1.08 | 0.895 | 1020 |
| 300 | 0.553 | 1.65 | 0.335 | 960 |
| 600 | 0.463 | 1.79 | 0.259 | 910 |

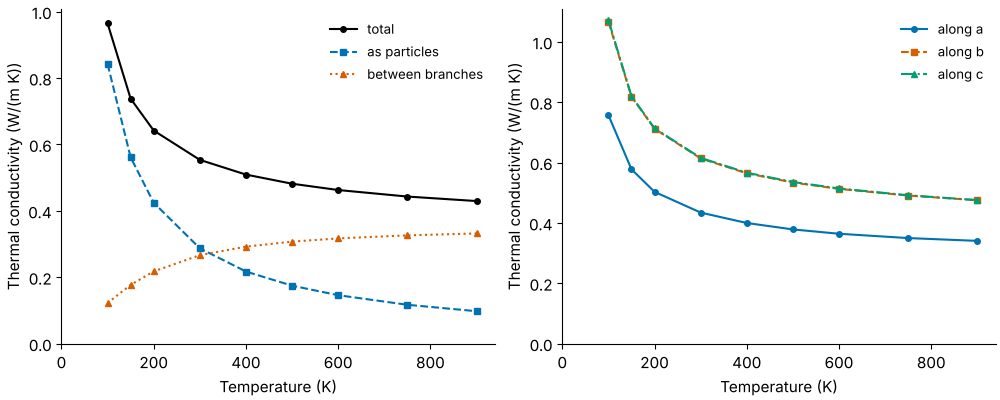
The lattice's thermal conductivity of F3, from the first run (on a mesh, with Lorentzian lines), as the mean over directions with its two parts (left), and in total along the conventional cell's axes (right).

#### Which phonons carry it

| Frequency (THz) | Particle conductivity at 300 K (mW/(m K)) |
| --- | --- |
| 0.00 to 0.81 | 154.8 |
| 0.81 to 1.62 | 65.2 |
| 1.62 to 2.43 | 21.2 |
| 2.43 to 3.24 | 9.6 |
| 3.24 to 4.06 | 3.9 |
| 4.06 to 4.87 | 3.5 |
| 4.87 to 5.68 | 0.8 |
| 5.68 to 6.49 | 0.3 |
| 6.49 to 7.30 | 2.6 |
| 7.30 to 8.11 | 2.1 |
| 8.11 to 8.92 | 2.2 |
| 8.92 to 9.73 | 1.4 |
| 9.73 to 10.54 | 2.5 |
| 10.54 to 11.35 | 2.0 |
| 11.35 to 12.17 | 1.8 |
| 12.17 to 12.98 | 4.5 |
| 12.98 to 13.79 | 2.7 |
| 13.79 to 14.60 | 2.9 |
| 14.60 to 15.41 | 2.5 |
| 15.41 to 16.22 | 0.8 |

| Mean free path up to (nm) | Share of the particle conductivity |
| --- | --- |
| 0.12 | 0.4% |
| 0.24 | 3.3% |
| 0.48 | 10.4% |
| 0.96 | 19.0% |
| 1.9 | 29.0% |
| 3.9 | 40.2% |
| 7.7 | 53.3% |
| 15 | 66.0% |
| 31 | 84.3% |

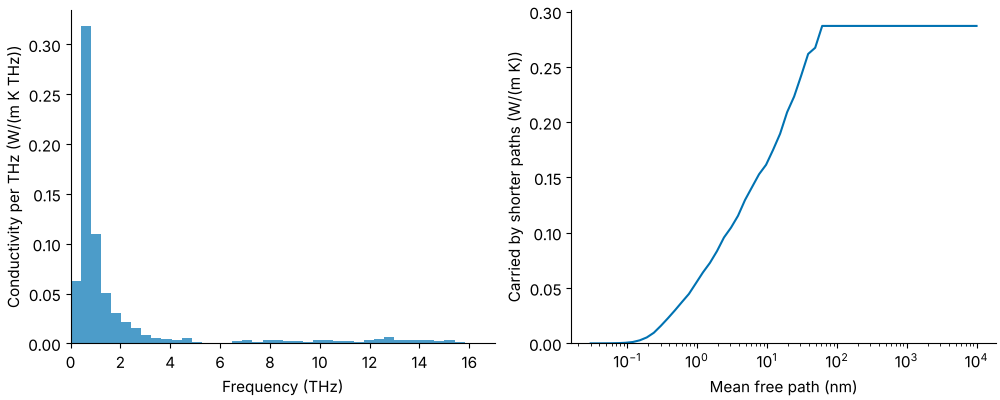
Which phonons of F3 carry the particle part of the conductivity at 300 K, by frequency (left) and accumulated over mean free path (right). Half of it comes from under 0.8 THz, and half from paths shorter than 6.6 nm.

Walls a distance L apart add a rate of about v/L to each mode. This is the mean conductivity with them, taking the terms between branches as unchanged, beside that of an isotopically pure crystal.

| T (K) | Large crystal | L = 10 nm | L = 30 nm | L = 100 nm | L = 1,000 nm | No isotopes |
| --- | --- | --- | --- | --- | --- | --- |
| 100 | 0.964 | 0.418 | 0.572 | 0.741 | 0.925 | 0.970 |
| 300 | 0.553 | 0.436 | 0.484 | 0.523 | 0.549 | 0.554 |
| 600 | 0.463 | 0.420 | 0.441 | 0.454 | 0.462 | 0.463 |

#### Convergence

At 300 K, as means over directions in W/(m K):

| Run | Wave vectors | Range of the constants (Å) | As particles | Between branches | Total |
| --- | --- | --- | --- | --- | --- |
| Main | 84 | 6.42 | 0.287 | 0.266 | 0.553 |
| Coarser mesh | 30 | 6.42 | 0.238 | 0.269 | 0.507 |
| Coarser mesh and shorter range | 30 | 5.26 | 0.298 | 0.265 | 0.563 |

The runs' differences give an error bar on the mean at 300 K. Where the finer mesh gives more, what a mesh misses is taken to go as its spacing.

| Source | Arithmetic | Change (W/(m K)) |
| --- | --- | --- |
| Mesh, carried on to an endless one | (0.553 − 0.507)/(∛(84/30) − 1) | 0.112 |
| Range of the constants | 0.563 − 0.507 | 0.056 |

The root of the sum of their squares is 0.125 W/(m K).

A finite mesh misses the longest sound waves, and relaxation times treat collisions that keep the crystal momentum as if they resisted the flow. Both tend to make the value too low, and leaving out four-phonon scattering and defects makes it too high.

### The polymorph's values

At 300 K the mean is 0.55 ± 0.13 W/(m K). That bar is the mean's alone, and covers the mesh and the range of the third-order constants, but those constants weren't tested against DFT for F3. It doesn't cover the harmonic supercell's size, four-phonon scattering, the shift of frequencies with temperature or defects, which may matter more.

At 300 K F3 conducts 0.434, 0.613 and 0.615 W/(m K) along its conventional axes a, b and c. Half of its particle part comes from mean free paths under 6.6 nm, and grains of 30 nm would bring the mean down to 0.484 W/(m K).

For Br in F3 42% of the rms force isn't harmonic at 600 K, so that element's motion is rough from there. No separate long-range electric term is added to the phonons, so the splitting of longitudinal from transverse optical modes is missing at Γ and rough near it. The values are for a perfect crystal, and assume that the phase survives at each temperature.



Further known sources of error: the mesh of k-points or wave vectors.

## Powder patterns and thermal motion of polymorph F3

DFT here is VASP in r²SCAN+rVV10.

The phonons here are calculated in the learned interatomic potential that was used for the structure search.

A powder pattern is how a laboratory would recognise the phase. The lines' places follow from the cell by Bragg's law, λ = 2d sin θ, and their strengths from the structure factor F = Σ f·exp(−2π² g·U·g)·exp(2πi g·r), summed over the atoms. Here g is the reciprocal vector of length 1/d, r an atom's place, U its tensor of mean square displacements, and f its scattering strength. For X-rays f starts at the atomic number and falls with sin θ/λ, and for neutrons it's a fixed length, which doesn't grow with the atomic number. Both come from standard tables for neutral, natural atoms. The wavelength is set to λ = 1.5406 Å (copper Kα₁) throughout.

Polymorph F3's values are those of ordering F3-1 (P-1, 52 atoms) alone. It stands for 100% of the weight at 300 K, which is its own and that of any other orderings that weren't calculated and are assigned to it. It is periodic, so disorder among the sites isn't included.

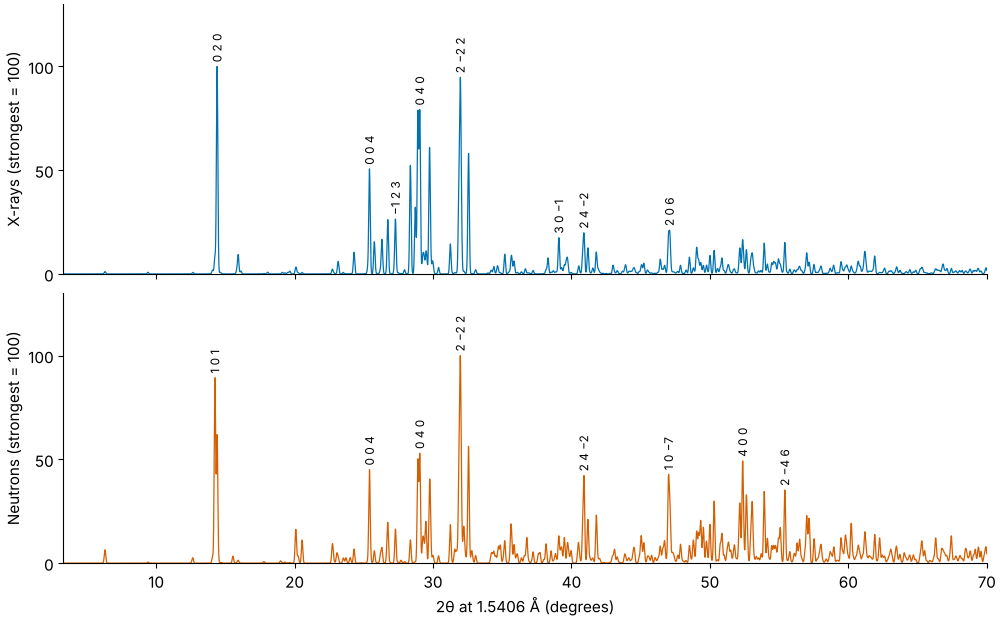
The calculated powder pattern of F3, for X-rays (top) and neutrons (bottom). Lines are given a full width of 0.12°, and some strong peaks are labelled, in the conventional cell of F3, by the reflection that adds the most at their top.

### Polymorph F3

DFT's static cell, in P-1, has a = 6.920, b = 12.240 and c = 13.962 Å, with α = 91.9°, β = 90.9° and γ = 90.6°. The thermal strain comes from the learned potential's phonons in twelve strained cells. To first order it is the elastic compliance times Σ E·γ/V, where E is a mode's energy with its zero-point part, γ its Grüneisen tensor and V the volume. At 300 K that gives 0.93%, 0.45% and 0.41% along a, b and c. The cell then has a = 6.984, b = 12.295 and c = 14.020 Å, with α = 91.9°, β = 90.9° and γ = 90.5°, which is 1.8% larger in volume. The fractional coordinates are left as DFT's.

#### Thermal motion

An atom of mass m has U = Σ E·e·e*/(m·ω²), averaged over the mesh's wave vectors and summed over the branches, where E is a mode's energy with its zero-point part and e the atom's part of its eigenvector. These come from the learned potential's harmonic phonons, on a mesh of 10×6×6. A finite mesh misses a little of the longest waves' motion. At 300 K the distinct sites have the following, in Å², with B = 8π²U for the mean.

| Element and Wyckoff letter | x | y | z | Least U | Middle | Greatest | Mean U | B |
| --- | --- | --- | --- | --- | --- | --- | --- | --- |
| O i | 0.9813 | 0.1179 | 0.9685 | 0.0086 | 0.0110 | 0.0169 | 0.0122 | 0.96 |
| O i | 0.2159 | 0.1518 | 0.7666 | 0.0104 | 0.0121 | 0.0180 | 0.0135 | 1.07 |
| O i | 0.2858 | 0.9613 | 0.6526 | 0.0097 | 0.0199 | 0.0210 | 0.0169 | 1.33 |
| O i | 0.2525 | 0.9411 | 0.8565 | 0.0090 | 0.0144 | 0.0166 | 0.0133 | 1.05 |
| O i | 0.0370 | 0.6222 | 0.9942 | 0.0086 | 0.0115 | 0.0193 | 0.0131 | 1.04 |
| O i | 0.2726 | 0.6546 | 0.7867 | 0.0101 | 0.0119 | 0.0177 | 0.0132 | 1.05 |
| O i | 0.2502 | 0.4765 | 0.6458 | 0.0096 | 0.0164 | 0.0208 | 0.0156 | 1.23 |
| O i | 0.2042 | 0.4335 | 0.8459 | 0.0092 | 0.0160 | 0.0187 | 0.0147 | 1.16 |
| O i | 0.4583 | 0.1177 | 0.5037 | 0.0102 | 0.0133 | 0.0260 | 0.0165 | 1.30 |
| O i | 0.5249 | 0.6185 | 0.5212 | 0.0105 | 0.0131 | 0.0243 | 0.0160 | 1.26 |
| Ca i | 0.1682 | 0.7648 | 0.9099 | 0.0091 | 0.0096 | 0.0155 | 0.0114 | 0.90 |
| Ca i | 0.0586 | 0.2618 | 0.8733 | 0.0089 | 0.0096 | 0.0259 | 0.0148 | 1.17 |
| Br i | 0.4839 | 0.7537 | 0.0555 | 0.0163 | 0.0208 | 0.0292 | 0.0221 | 1.74 |
| Br i | 0.7721 | 0.7685 | 0.8261 | 0.0157 | 0.0207 | 0.0335 | 0.0233 | 1.84 |
| Br i | 0.7912 | 0.2716 | 0.6982 | 0.0212 | 0.0294 | 0.0359 | 0.0288 | 2.28 |
| Br i | 0.9934 | 0.7428 | 0.5761 | 0.0189 | 0.0241 | 0.0350 | 0.0260 | 2.05 |
| Ba i | 0.4609 | 0.7657 | 0.6501 | 0.0106 | 0.0140 | 0.0222 | 0.0156 | 1.23 |
| Ba i | 0.2933 | 0.2625 | 0.6121 | 0.0102 | 0.0129 | 0.0280 | 0.0170 | 1.34 |
| Pb i | 0.0294 | 0.9983 | 0.7437 | 0.0109 | 0.0141 | 0.0171 | 0.0140 | 1.11 |
| Pb i | 0.4716 | 0.0469 | 0.7778 | 0.0105 | 0.0129 | 0.0180 | 0.0138 | 1.09 |
| Pb i | 0.7620 | 0.9799 | 0.9897 | 0.0102 | 0.0111 | 0.0119 | 0.0111 | 0.87 |
| Pb i | 0.0179 | 0.5466 | 0.7419 | 0.0107 | 0.0128 | 0.0178 | 0.0138 | 1.09 |
| Pb i | 0.4593 | 0.5062 | 0.7740 | 0.0108 | 0.0151 | 0.0167 | 0.0142 | 1.12 |
| Pb i | 0.7658 | 0.5225 | 0.9941 | 0.0104 | 0.0133 | 0.0136 | 0.0124 | 0.98 |
| Pb i | 0.2656 | 0.9698 | 0.4916 | 0.0121 | 0.0132 | 0.0155 | 0.0136 | 1.07 |
| Pb i | 0.2628 | 0.5210 | 0.4876 | 0.0118 | 0.0123 | 0.0133 | 0.0125 | 0.98 |

| T (K) | Mean U of O | Mean U of Ca | Mean U of Br | Mean U of Ba | Mean U of Pb |
| --- | --- | --- | --- | --- | --- |
| 0 | 0.0038 | 0.0026 | 0.0032 | 0.0018 | 0.0013 |
| 100 | 0.0064 | 0.0051 | 0.0088 | 0.0057 | 0.0046 |
| 200 | 0.0103 | 0.0090 | 0.0168 | 0.0110 | 0.0088 |
| 300 | 0.0145 | 0.0131 | 0.0251 | 0.0163 | 0.0132 |
| 400 | 0.0189 | 0.0173 | 0.0333 | 0.0217 | 0.0175 |
| 600 | 0.0278 | 0.0257 | 0.0499 | 0.0325 | 0.0263 |
| 900 | 0.0414 | 0.0384 | 0.0747 | 0.0487 | 0.0394 |

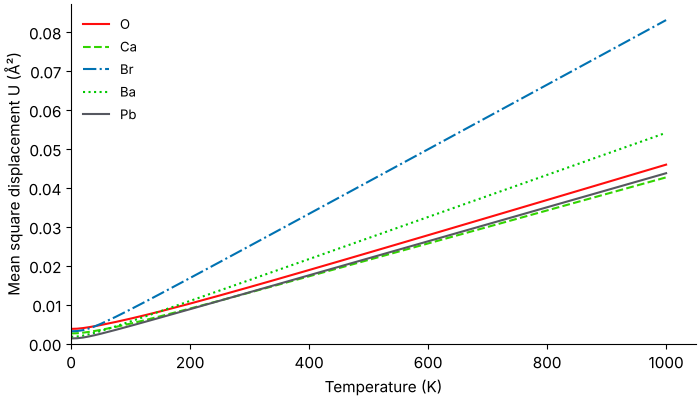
The harmonic mean square displacement along one direction in F3, averaged over directions and over each element's atoms. What remains at 0 K is zero-point motion.

#### The strongest X-ray line, worked through

For 0 2 0, d = 6.1440 Å, so 2θ = 14.40° and sin θ/λ = 0.0814 per Å. Each element's sum is over its atoms in the calculated cell of 52, and holds their phases and thermal factors.

| Element | f (electrons) | Sum, real part | Imaginary part |
| --- | --- | --- | --- |
| O | 7.48 | 5.657 | 0.000 |
| Ca | 17.99 | −3.925 | 0.000 |
| Br | 33.24 | −7.759 | 0.000 |
| Ba | 52.36 | −3.911 | 0.000 |
| Pb | 78.98 | 14.860 | 0.000 |

Adding f times each sum gives |F| = 682.7 electrons. The line's strength is |F|² times the number of equivalent reflections, 2, times the Lorentz and polarisation factor (1 + cos²2θ)/(sin²θ·cos θ) = 124.3. Neutrons have the same form without the factor 1 + cos²2θ.

#### Lines

From 2θ = 3.1° to 70°, 404 distinct reflections reach 1% of the strongest for X-rays or for neutrons. These are the 150 strongest. Reflections that overlap are listed apart.

| h k l | d (Å) | 2θ (°) | Equivalents | X-ray F (electrons) | X-ray strength (strongest = 100) | Neutron F (fm) | Neutron strength (strongest = 100) |
| --- | --- | --- | --- | --- | --- | --- | --- |
| 0 0 1 | 14.0107 | 6.30 | 2 | 31.7 | 1.1 | 11.6 | 7.2 |
| 1 0 1 | 6.2125 | 14.25 | 2 | 191.4 | 8.0 | 97.3 | 100.0 |
| 0 2 0 | 6.1440 | 14.40 | 2 | 682.7 | 100.0 | 81.6 | 68.8 |
| 0 2 1 | 5.5604 | 15.93 | 2 | 228.4 | 9.1 | 13.4 | 1.5 |
| 1 −2 1 | 4.4186 | 20.08 | 2 | 135.8 | 2.0 | 53.8 | 15.6 |
| 1 2 1 | 4.3200 | 20.54 | 2 | 81.9 | 0.7 | 48.9 | 12.3 |
| 1 0 −3 | 3.9096 | 22.73 | 2 | 163.3 | 2.2 | 44.6 | 8.4 |
| 1 0 3 | 3.8551 | 23.05 | 2 | 54.8 | 0.2 | 35.2 | 5.1 |
| −1 2 2 | 3.8392 | 23.15 | 2 | 272.5 | 6.0 | 26.3 | 2.8 |
| 0 2 3 | 3.6610 | 24.29 | 2 | 378.6 | 10.5 | 45.3 | 7.6 |
| 0 0 4 | 3.5027 | 25.41 | 2 | 871.9 | 50.5 | 121.2 | 50.2 |
| 1 −3 1 | 3.4556 | 25.76 | 2 | 489.7 | 15.5 | 44.7 | 6.7 |
| 1 3 1 | 3.3847 | 26.31 | 2 | 515.4 | 16.4 | 49.4 | 7.8 |
| 1 2 −3 | 3.3321 | 26.73 | 2 | 661.7 | 26.1 | 81.0 | 20.3 |
| −1 2 3 | 3.2658 | 27.29 | 2 | 663.5 | 25.2 | 78.1 | 18.2 |
| 2 0 −2 | 3.1441 | 28.36 | 2 | 990.9 | 51.7 | 65.8 | 12.0 |
| 2 0 2 | 3.1062 | 28.72 | 2 | 789.7 | 32.0 | 12.0 | 0.4 |
| 0 2 −4 | 3.0865 | 28.90 | 2 | 1234.5 | 77.1 | 143.6 | 55.1 |
| 0 4 0 | 3.0720 | 29.04 | 2 | 1242.2 | 77.2 | 148.3 | 58.2 |
| 2 1 −2 | 3.0507 | 29.25 | 2 | 383.5 | 7.2 | 58.2 | 8.9 |
| −2 1 2 | 3.0413 | 29.34 | 2 | 371.5 | 6.8 | 56.5 | 8.3 |
| 2 −1 2 | 3.0278 | 29.48 | 2 | 367.3 | 6.5 | 86.8 | 19.4 |
| 0 4 −1 | 3.0214 | 29.54 | 2 | 356.9 | 6.1 | 12.8 | 0.4 |
| 0 2 4 | 3.0011 | 29.75 | 2 | 1095.3 | 57.0 | 114.5 | 33.2 |
| 2 1 2 | 2.9955 | 29.80 | 2 | 357.4 | 6.0 | 84.6 | 18.1 |
| 1 3 −3 | 2.8600 | 31.25 | 2 | 580.3 | 14.4 | 94.9 | 20.8 |
| 1 2 −4 | 2.8323 | 31.56 | 2 | 121.8 | 0.6 | 56.8 | 7.3 |
| 1 −4 0 | 2.8214 | 31.69 | 2 | 89.9 | 0.3 | 51.1 | 5.9 |
| 2 2 −2 | 2.8063 | 31.86 | 2 | 908.8 | 33.9 | 127.5 | 36.2 |
| 1 4 0 | 2.8026 | 31.91 | 2 | 5.3 | 0.0 | 57.4 | 7.3 |
| 2 −2 2 | 2.7976 | 31.96 | 2 | 1261.9 | 64.9 | 178.7 | 70.7 |
| −1 3 3 | 2.7973 | 31.97 | 2 | 558.4 | 12.7 | 94.1 | 19.6 |
| −2 2 2 | 2.7916 | 32.04 | 2 | 846.8 | 29.1 | 120.2 | 31.8 |
| 1 −4 1 | 2.7787 | 32.19 | 2 | 38.5 | 0.1 | 54.4 | 6.5 |
| −1 2 4 | 2.7749 | 32.23 | 2 | 173.6 | 1.2 | 78.5 | 13.4 |
| −1 4 1 | 2.7532 | 32.49 | 2 | 132.2 | 0.7 | 52.0 | 5.8 |
| 2 2 2 | 2.7473 | 32.57 | 2 | 1212.6 | 57.5 | 167.5 | 59.9 |
| 1 4 1 | 2.7294 | 32.79 | 2 | 38.8 | 0.1 | 52.8 | 5.9 |
| 0 4 −3 | 2.6058 | 34.39 | 2 | 318.9 | 3.5 | 56.1 | 6.1 |
| 0 2 −5 | 2.5815 | 34.72 | 2 | 136.5 | 0.6 | 65.7 | 8.2 |
| 2 2 −3 | 2.5728 | 34.84 | 2 | 98.7 | 0.3 | 53.1 | 5.3 |
| 1 4 2 | 2.5705 | 34.88 | 2 | 90.9 | 0.3 | 49.9 | 4.7 |
| 1 −1 5 | 2.5488 | 35.18 | 2 | 492.0 | 8.0 | 78.2 | 11.3 |
| 0 2 5 | 2.5187 | 35.62 | 2 | 288.0 | 2.7 | 92.5 | 15.5 |
| 1 1 5 | 2.5146 | 35.68 | 2 | 476.8 | 7.3 | 70.7 | 9.0 |
| 2 3 −2 | 2.5019 | 35.86 | 2 | 153.0 | 0.7 | 52.3 | 4.9 |
| 1 4 −3 | 2.4420 | 36.77 | 2 | 62.8 | 0.1 | 86.8 | 12.9 |
| 1 −2 5 | 2.4134 | 37.23 | 2 | 238.7 | 1.7 | 60.3 | 6.1 |
| −1 4 3 | 2.3899 | 37.61 | 2 | 0.7 | 0.0 | 53.8 | 4.7 |
| −1 2 5 | 2.3825 | 37.73 | 2 | 41.3 | 0.0 | 58.0 | 5.5 |
| 1 2 5 | 2.3563 | 38.16 | 2 | 271.6 | 2.0 | 81.0 | 10.5 |
| 0 4 −4 | 2.3478 | 38.31 | 2 | 523.3 | 7.5 | 4.1 | 0.0 |
| 0 0 6 | 2.3351 | 38.52 | 2 | 147.8 | 0.6 | 63.4 | 6.3 |
| 2 −4 0 | 2.3169 | 38.84 | 2 | 170.3 | 0.8 | 56.2 | 4.9 |
| 1 −5 1 | 2.3031 | 39.08 | 2 | 557.4 | 8.2 | 87.5 | 11.7 |
| 3 0 −1 | 2.3020 | 39.10 | 2 | 604.3 | 9.6 | 38.5 | 2.3 |
| 2 −4 1 | 2.2912 | 39.29 | 2 | 306.5 | 2.4 | 68.2 | 7.0 |
| −2 4 1 | 2.2805 | 39.48 | 2 | 350.0 | 3.1 | 87.1 | 11.4 |
| 0 4 4 | 2.2731 | 39.62 | 2 | 451.9 | 5.2 | 12.6 | 0.2 |
| 1 5 1 | 2.2678 | 39.71 | 2 | 516.4 | 6.8 | 81.9 | 10.0 |
| 2 4 1 | 2.2535 | 39.98 | 2 | 170.6 | 0.7 | 65.0 | 6.2 |
| 1 4 −4 | 2.2276 | 40.46 | 2 | 42.2 | 0.0 | 58.6 | 4.9 |
| 1 0 −6 | 2.2248 | 40.51 | 2 | 347.1 | 2.9 | 67.7 | 6.6 |
| 2 −4 2 | 2.2093 | 40.81 | 2 | 600.6 | 8.6 | 110.3 | 17.2 |
| 2 4 −2 | 2.2044 | 40.91 | 2 | 867.2 | 17.8 | 175.2 | 43.2 |
| −2 4 2 | 2.1902 | 41.18 | 2 | 692.8 | 11.2 | 125.5 | 21.9 |
| 2 4 2 | 2.1600 | 41.79 | 2 | 608.8 | 8.4 | 98.9 | 13.3 |
| 0 2 6 | 2.1595 | 41.80 | 2 | 194.7 | 0.9 | 86.4 | 10.1 |
| 3 0 −3 | 2.0961 | 43.12 | 2 | 184.0 | 0.7 | 63.2 | 5.1 |
| 1 −4 5 | 2.0123 | 45.01 | 2 | 248.9 | 1.2 | 91.6 | 10.0 |
| −3 3 1 | 2.0099 | 45.07 | 2 | 441.7 | 3.7 | 77.8 | 7.2 |
| 3 3 −1 | 2.0037 | 45.22 | 2 | 485.7 | 4.5 | 89.9 | 9.6 |
| 2 0 −6 | 1.9548 | 46.41 | 2 | 615.7 | 6.8 | 87.0 | 8.6 |
| 1 4 5 | 1.9470 | 46.61 | 2 | 245.2 | 1.1 | 74.8 | 6.3 |
| 2 5 −2 | 1.9424 | 46.73 | 2 | 464.0 | 3.8 | 97.7 | 10.7 |
| 1 0 −7 | 1.9318 | 47.00 | 2 | 926.1 | 14.9 | 184.8 | 37.8 |
| −2 5 2 | 1.9302 | 47.04 | 2 | 431.6 | 3.2 | 82.4 | 7.5 |
| 2 0 6 | 1.9276 | 47.11 | 2 | 991.9 | 17.0 | 158.5 | 27.7 |
| 1 5 4 | 1.8984 | 47.88 | 2 | 442.3 | 3.3 | 73.2 | 5.7 |
| 2 2 −6 | 1.8749 | 48.52 | 2 | 707.1 | 8.1 | 94.9 | 9.4 |
| 3 −3 3 | 1.8651 | 48.79 | 2 | 354.6 | 2.0 | 85.3 | 7.5 |
| 2 −2 6 | 1.8562 | 49.04 | 2 | 814.6 | 10.5 | 120.4 | 14.9 |
| −2 2 6 | 1.8510 | 49.18 | 2 | 619.1 | 6.0 | 115.3 | 13.6 |
| 3 4 0 | 1.8472 | 49.29 | 2 | 233.1 | 0.8 | 81.0 | 6.7 |
| −3 4 1 | 1.8454 | 49.34 | 2 | 557.8 | 4.8 | 134.7 | 18.5 |
| 3 4 −1 | 1.8390 | 49.53 | 2 | 496.2 | 3.8 | 135.0 | 18.4 |
| 3 3 3 | 1.8315 | 49.74 | 2 | 334.2 | 1.7 | 75.5 | 5.7 |
| 1 6 −3 | 1.8309 | 49.76 | 2 | 363.1 | 2.0 | 75.5 | 5.7 |
| 2 2 6 | 1.8226 | 50.00 | 2 | 767.9 | 8.9 | 137.7 | 18.9 |
| 1 −5 5 | 1.8123 | 50.31 | 2 | 873.2 | 11.3 | 180.4 | 32.1 |
| −1 6 3 | 1.7978 | 50.74 | 2 | 382.5 | 2.1 | 76.1 | 5.6 |
| 0 6 −4 | 1.7936 | 50.87 | 2 | 721.7 | 7.5 | 126.6 | 15.5 |
| −3 1 5 | 1.7814 | 51.24 | 2 | 364.9 | 1.9 | 78.9 | 6.0 |
| −1 4 6 | 1.7782 | 51.34 | 2 | 489.6 | 3.4 | 86.3 | 7.1 |
| 3 4 2 | 1.7724 | 51.52 | 2 | 153.2 | 0.3 | 70.2 | 4.7 |
| 2 −6 1 | 1.7641 | 51.78 | 2 | 358.1 | 1.8 | 93.5 | 8.2 |
| 1 5 5 | 1.7527 | 52.14 | 2 | 690.2 | 6.5 | 141.0 | 18.5 |
| 0 0 8 | 1.7513 | 52.19 | 2 | 676.0 | 6.2 | 125.1 | 14.5 |
| 4 0 0 | 1.7458 | 52.36 | 2 | 1029.7 | 14.4 | 236.8 | 51.7 |
| 0 6 4 | 1.7434 | 52.44 | 2 | 507.8 | 3.5 | 90.8 | 7.6 |
| 2 6 1 | 1.7382 | 52.61 | 2 | 367.0 | 1.8 | 103.4 | 9.8 |
| 3 2 −5 | 1.7376 | 52.63 | 2 | 824.1 | 9.1 | 158.0 | 22.9 |
| 3 −4 3 | 1.7353 | 52.70 | 2 | 315.0 | 1.3 | 100.5 | 9.2 |
| 2 −6 2 | 1.7278 | 52.95 | 2 | 649.9 | 5.6 | 114.4 | 11.9 |
| −3 2 5 | 1.7245 | 53.06 | 2 | 770.4 | 7.8 | 175.0 | 27.7 |
| 1 −7 1 | 1.6993 | 53.91 | 2 | 589.6 | 4.4 | 83.4 | 6.1 |
| 0 2 −8 | 1.6989 | 53.93 | 2 | 744.8 | 7.0 | 156.9 | 21.6 |
| 1 7 0 | 1.6988 | 53.93 | 2 | 446.9 | 2.5 | 79.1 | 5.5 |
| 2 6 2 | 1.6924 | 54.15 | 2 | 577.4 | 4.2 | 102.5 | 9.2 |
| 4 −2 0 | 1.6834 | 54.46 | 2 | 500.0 | 3.1 | 81.5 | 5.7 |
| 1 7 1 | 1.6794 | 54.60 | 2 | 615.3 | 4.7 | 98.2 | 8.3 |
| 4 2 0 | 1.6754 | 54.75 | 2 | 571.9 | 4.0 | 93.2 | 7.5 |
| 0 2 8 | 1.6700 | 54.94 | 2 | 613.4 | 4.6 | 101.3 | 8.8 |
| 2 4 −6 | 1.6661 | 55.08 | 2 | 545.3 | 3.6 | 140.9 | 16.9 |
| 1 4 −7 | 1.6571 | 55.40 | 2 | 727.0 | 6.3 | 97.8 | 8.1 |
| 2 −4 6 | 1.6568 | 55.41 | 2 | 844.8 | 8.5 | 190.1 | 30.4 |
| −2 4 6 | 1.6329 | 56.29 | 2 | 406.7 | 1.9 | 112.8 | 10.4 |
| 0 6 5 | 1.6283 | 56.47 | 2 | 306.1 | 1.1 | 79.9 | 5.2 |
| 2 6 3 | 1.6275 | 56.50 | 2 | 339.2 | 1.3 | 84.0 | 5.8 |
| 1 2 8 | 1.6180 | 56.86 | 2 | 311.8 | 1.1 | 74.0 | 4.4 |
| 1 7 −3 | 1.6149 | 56.98 | 2 | 668.1 | 5.0 | 121.6 | 11.9 |
| −1 4 7 | 1.6144 | 57.00 | 2 | 557.7 | 3.5 | 77.5 | 4.8 |
| 4 −3 0 | 1.6113 | 57.12 | 2 | 347.3 | 1.3 | 99.1 | 7.9 |
| 2 4 6 | 1.6098 | 57.18 | 2 | 640.3 | 4.6 | 141.4 | 16.0 |
| 4 3 0 | 1.6008 | 57.53 | 2 | 357.7 | 1.4 | 104.8 | 8.7 |
| −1 7 3 | 1.5883 | 58.02 | 2 | 554.3 | 3.3 | 104.1 | 8.5 |
| 4 0 −4 | 1.5721 | 58.68 | 2 | 505.8 | 2.7 | 82.9 | 5.3 |
| 3 4 −5 | 1.5652 | 58.96 | 2 | 346.9 | 1.2 | 90.8 | 6.3 |
| 4 0 4 | 1.5531 | 59.47 | 2 | 751.1 | 5.7 | 133.1 | 13.4 |
| 4 −1 4 | 1.5452 | 59.80 | 2 | 255.6 | 0.7 | 91.2 | 6.2 |
| 2 −7 2 | 1.5432 | 59.89 | 2 | 301.2 | 0.9 | 76.8 | 4.4 |
| 4 1 4 | 1.5366 | 60.17 | 2 | 223.2 | 0.5 | 84.6 | 5.3 |
| 0 8 0 | 1.5360 | 60.20 | 2 | 479.3 | 2.3 | 118.2 | 10.4 |
| 2 2 −8 | 1.5351 | 60.24 | 2 | 232.7 | 0.5 | 86.6 | 5.6 |
| 4 −4 0 | 1.5238 | 60.73 | 2 | 666.8 | 4.3 | 98.2 | 7.1 |
| 4 −2 4 | 1.5139 | 61.17 | 2 | 856.1 | 7.0 | 119.2 | 10.3 |
| 4 4 0 | 1.5120 | 61.26 | 2 | 705.4 | 4.7 | 93.7 | 6.3 |
| 4 2 4 | 1.4977 | 61.90 | 2 | 831.6 | 6.4 | 116.5 | 9.7 |
| 0 8 2 | 1.4902 | 62.25 | 2 | 147.8 | 0.2 | 97.6 | 6.7 |
| 0 8 −3 | 1.4734 | 63.04 | 2 | 272.6 | 0.7 | 81.6 | 4.6 |
| 3 5 −5 | 1.4641 | 63.49 | 2 | 573.5 | 2.9 | 94.4 | 6.1 |
| 3 −3 7 | 1.4279 | 65.29 | 2 | 498.9 | 2.1 | 121.3 | 9.7 |
| 0 8 −4 | 1.4239 | 65.50 | 2 | 152.9 | 0.2 | 85.1 | 4.7 |
| 0 6 7 | 1.4087 | 66.30 | 2 | 171.2 | 0.2 | 89.0 | 5.1 |
| 5 0 1 | 1.3877 | 67.43 | 2 | 484.6 | 1.8 | 120.1 | 9.1 |
| 3 6 −5 | 1.3632 | 68.81 | 2 | 464.9 | 1.6 | 89.9 | 4.9 |
| 5 −2 1 | 1.3572 | 69.16 | 2 | 429.9 | 1.4 | 107.5 | 7.0 |
| 1 2 −10 | 1.3531 | 69.40 | 2 | 246.0 | 0.4 | 86.6 | 4.5 |
| 5 2 1 | 1.3501 | 69.58 | 2 | 389.2 | 1.1 | 94.8 | 5.4 |
| 5 0 −3 | 1.3437 | 69.96 | 2 | 516.9 | 1.9 | 97.5 | 5.7 |

### Limits

As a test, six supercells were drawn from the harmonic phonons' own distribution of displacements, with zero-point motion. This is the rms force that the harmonic constants miss in them, as a share of the whole, at the first of 100, 300 and 600 K where it passes 40%. The test's supercell is smaller than the phonons', and has harmonic constants of its own. A large share need not shift an element's mean frequency much.

| T (K) | All atoms of F3 | O | Ca | Br | Ba | Pb |
| --- | --- | --- | --- | --- | --- | --- |
| 600 | 37% | 37% | 41% | 42% | 37% | 37% |

Texture, absorption, anomalous scattering and diffuse scattering are left out. Each ordering is periodic, so lines that come only from its order would be weaker, broader or absent in a disordered sample. For Br in F3 42% of the rms force isn't harmonic at 600 K, so that element's motion is rough from there. No separate long-range electric term is added to the phonons, so the splitting of longitudinal from transverse optical modes is missing at Γ and rough near it.

## Local structure and the atoms' vibrations of polymorph F3

The phonons here are calculated in the learned interatomic potential that was used for the structure search.

Total scattering and X-ray absorption fine structure see distances between atoms, blurred by vibration. Neighbours tend to move together, so the blur is less than their separate motions would give. For two atoms joined by the unit vector d, the mean square relative displacement is σ² = d·U₁·d + d·U₂·d − 2⟨(d·u₁)(d·u₂)⟩, where U is an atom's own mean square displacement and the last term is summed over all the phonons with their phases.

Polymorph F3's values are those of ordering F3-1 (P-1, 52 atoms) alone. It stands for 100% of the weight at 300 K, which is its own and that of any other orderings that weren't calculated and are assigned to it. It is periodic, so disorder among the sites isn't included.

### Polymorph F3

The phonons are the learned potential's, from a supercell of 1872 atoms and a mesh of 10×6×6 wave vectors. Distances are those of its static structure, with no thermal expansion.

#### Near contacts

Each row is a set of contacts that symmetry makes equal, in the first shell of its two elements. Two elements are listed if their shortest distance is within 1.25 times the larger of their nearest-neighbour distances. A shell ends at the widest gap in their distances that begins within 1.35 times the shortest. σ² is in Å². The last column is the share of the two atoms' separate motion at 300 K that their moving together removes.

| Pair | Length (Å) | In the primitive cell | σ² at 20 K | σ² at 100 K | σ² at 200 K | σ² at 300 K | σ² at 450 K | σ² at 600 K | Correlation |
| --- | --- | --- | --- | --- | --- | --- | --- | --- | --- |
| Ca–O | 2.282 | 2 | 0.0038 | 0.0041 | 0.0049 | 0.0061 | 0.0083 | 0.0107 | 71% |
| Ca–O | 2.296 | 2 | 0.0040 | 0.0042 | 0.0051 | 0.0065 | 0.0088 | 0.0113 | 68% |
| Ca–O | 2.323 | 2 | 0.0041 | 0.0044 | 0.0054 | 0.0068 | 0.0093 | 0.0120 | 61% |
| Ca–O | 2.338 | 2 | 0.0042 | 0.0045 | 0.0056 | 0.0072 | 0.0099 | 0.0127 | 61% |
| Ca–O | 2.371 | 2 | 0.0044 | 0.0048 | 0.0062 | 0.0081 | 0.0112 | 0.0145 | 62% |
| Ca–O | 2.380 | 2 | 0.0044 | 0.0049 | 0.0062 | 0.0081 | 0.0112 | 0.0145 | 57% |
| Ca–O | 2.395 | 2 | 0.0049 | 0.0054 | 0.0070 | 0.0092 | 0.0128 | 0.0166 | 58% |
| Ca–O | 2.427 | 2 | 0.0053 | 0.0059 | 0.0080 | 0.0106 | 0.0150 | 0.0195 | 52% |
| Br–O | 3.390 | 2 | 0.0057 | 0.0082 | 0.0130 | 0.0184 | 0.0269 | 0.0354 | 47% |
| Br–O | 3.420 | 2 | 0.0055 | 0.0087 | 0.0143 | 0.0204 | 0.0298 | 0.0393 | 49% |
| Br–O | 3.473 | 2 | 0.0060 | 0.0089 | 0.0144 | 0.0205 | 0.0299 | 0.0395 | 37% |
| Br–O | 3.489 | 2 | 0.0064 | 0.0100 | 0.0165 | 0.0237 | 0.0347 | 0.0459 | 40% |
| Br–O | 3.539 | 2 | 0.0060 | 0.0094 | 0.0155 | 0.0221 | 0.0324 | 0.0428 | 44% |
| Br–O | 3.566 | 2 | 0.0062 | 0.0088 | 0.0141 | 0.0200 | 0.0291 | 0.0385 | 40% |
| Br–O | 3.576 | 2 | 0.0057 | 0.0091 | 0.0152 | 0.0217 | 0.0317 | 0.0419 | 36% |
| Br–O | 3.602 | 2 | 0.0056 | 0.0094 | 0.0158 | 0.0227 | 0.0332 | 0.0439 | 35% |
| Br–O | 3.614 | 2 | 0.0055 | 0.0088 | 0.0145 | 0.0207 | 0.0303 | 0.0400 | 33% |
| Br–O | 3.679 | 2 | 0.0067 | 0.0111 | 0.0187 | 0.0269 | 0.0395 | 0.0523 | 30% |
| Br–O | 3.699 | 2 | 0.0062 | 0.0113 | 0.0194 | 0.0280 | 0.0412 | 0.0546 | 33% |
| Br–O | 3.732 | 2 | 0.0061 | 0.0107 | 0.0181 | 0.0261 | 0.0384 | 0.0508 | 23% |
| Br–O | 3.770 | 2 | 0.0058 | 0.0093 | 0.0154 | 0.0219 | 0.0321 | 0.0425 | 34% |
| Br–O | 3.897 | 2 | 0.0065 | 0.0110 | 0.0186 | 0.0268 | 0.0394 | 0.0521 | 27% |
| Br–O | 3.901 | 2 | 0.0072 | 0.0129 | 0.0224 | 0.0324 | 0.0478 | 0.0634 | 22% |
| Br–O | 3.947 | 2 | 0.0067 | 0.0117 | 0.0200 | 0.0289 | 0.0425 | 0.0563 | 36% |
| Br–O | 3.957 | 2 | 0.0057 | 0.0091 | 0.0150 | 0.0213 | 0.0312 | 0.0413 | 30% |
| Br–O | 3.965 | 2 | 0.0078 | 0.0148 | 0.0261 | 0.0380 | 0.0562 | 0.0745 | 26% |
| Br–O | 3.970 | 2 | 0.0063 | 0.0112 | 0.0192 | 0.0278 | 0.0409 | 0.0541 | 20% |
| Br–O | 4.017 | 2 | 0.0079 | 0.0143 | 0.0249 | 0.0362 | 0.0535 | 0.0710 | 19% |
| Br–O | 4.068 | 2 | 0.0067 | 0.0132 | 0.0232 | 0.0337 | 0.0498 | 0.0660 | 25% |
| Br–O | 4.124 | 2 | 0.0063 | 0.0101 | 0.0169 | 0.0242 | 0.0355 | 0.0470 | 29% |
| Br–O | 4.127 | 2 | 0.0084 | 0.0166 | 0.0297 | 0.0434 | 0.0643 | 0.0853 | 15% |
| Br–O | 4.166 | 2 | 0.0063 | 0.0115 | 0.0198 | 0.0287 | 0.0422 | 0.0559 | 18% |
| Br–O | 4.184 | 2 | 0.0070 | 0.0120 | 0.0205 | 0.0296 | 0.0436 | 0.0578 | 14% |
| Br–O | 4.277 | 2 | 0.0068 | 0.0117 | 0.0200 | 0.0289 | 0.0426 | 0.0564 | 15% |
| Br–O | 4.284 | 2 | 0.0066 | 0.0126 | 0.0220 | 0.0319 | 0.0470 | 0.0623 | 23% |
| Br–O | 4.300 | 2 | 0.0076 | 0.0157 | 0.0281 | 0.0411 | 0.0609 | 0.0808 | 13% |
| Br–O | 4.325 | 2 | 0.0065 | 0.0117 | 0.0202 | 0.0292 | 0.0430 | 0.0570 | 22% |
| Br–O | 4.416 | 2 | 0.0065 | 0.0109 | 0.0185 | 0.0267 | 0.0393 | 0.0520 | 24% |
| Br–O | 4.529 | 2 | 0.0077 | 0.0137 | 0.0237 | 0.0343 | 0.0507 | 0.0672 | 24% |
| Br–O | 4.529 | 2 | 0.0076 | 0.0148 | 0.0263 | 0.0383 | 0.0566 | 0.0751 | 11% |
| Ba–O | 2.560 | 2 | 0.0037 | 0.0042 | 0.0055 | 0.0073 | 0.0102 | 0.0133 | 73% |
| Ba–O | 2.584 | 2 | 0.0037 | 0.0043 | 0.0058 | 0.0078 | 0.0109 | 0.0142 | 69% |
| Ba–O | 2.640 | 2 | 0.0041 | 0.0047 | 0.0063 | 0.0084 | 0.0119 | 0.0155 | 62% |
| Ba–O | 2.662 | 2 | 0.0043 | 0.0049 | 0.0068 | 0.0092 | 0.0130 | 0.0170 | 67% |
| Ba–O | 2.663 | 2 | 0.0045 | 0.0054 | 0.0077 | 0.0105 | 0.0150 | 0.0196 | 59% |
| Ba–O | 2.688 | 2 | 0.0046 | 0.0055 | 0.0078 | 0.0107 | 0.0153 | 0.0200 | 68% |
| Ba–O | 2.705 | 2 | 0.0049 | 0.0061 | 0.0090 | 0.0125 | 0.0180 | 0.0236 | 54% |
| Ba–O | 2.707 | 2 | 0.0045 | 0.0055 | 0.0079 | 0.0108 | 0.0155 | 0.0203 | 57% |
| Pb–O | 2.176 | 2 | 0.0027 | 0.0028 | 0.0032 | 0.0039 | 0.0052 | 0.0065 | 85% |
| Pb–O | 2.183 | 2 | 0.0027 | 0.0028 | 0.0033 | 0.0041 | 0.0054 | 0.0069 | 83% |
| Pb–O | 2.183 | 2 | 0.0027 | 0.0028 | 0.0033 | 0.0040 | 0.0053 | 0.0067 | 85% |
| Pb–O | 2.208 | 2 | 0.0029 | 0.0030 | 0.0035 | 0.0043 | 0.0058 | 0.0074 | 80% |
| Pb–O | 2.209 | 2 | 0.0028 | 0.0030 | 0.0035 | 0.0043 | 0.0058 | 0.0074 | 81% |
| Pb–O | 2.214 | 2 | 0.0030 | 0.0031 | 0.0037 | 0.0045 | 0.0061 | 0.0078 | 86% |
| Pb–O | 2.219 | 2 | 0.0028 | 0.0030 | 0.0036 | 0.0045 | 0.0061 | 0.0077 | 82% |
| Pb–O | 2.220 | 2 | 0.0029 | 0.0031 | 0.0038 | 0.0048 | 0.0065 | 0.0083 | 82% |
| Pb–O | 2.227 | 2 | 0.0029 | 0.0031 | 0.0037 | 0.0047 | 0.0064 | 0.0081 | 82% |
| Pb–O | 2.231 | 2 | 0.0030 | 0.0032 | 0.0038 | 0.0048 | 0.0065 | 0.0084 | 81% |
| Pb–O | 2.234 | 2 | 0.0031 | 0.0033 | 0.0040 | 0.0050 | 0.0069 | 0.0088 | 79% |
| Pb–O | 2.240 | 2 | 0.0031 | 0.0033 | 0.0040 | 0.0051 | 0.0069 | 0.0089 | 81% |
| Pb–O | 2.247 | 2 | 0.0030 | 0.0032 | 0.0040 | 0.0050 | 0.0069 | 0.0088 | 80% |
| Pb–O | 2.250 | 2 | 0.0031 | 0.0033 | 0.0040 | 0.0051 | 0.0069 | 0.0089 | 78% |
| Pb–O | 2.253 | 2 | 0.0032 | 0.0034 | 0.0042 | 0.0054 | 0.0073 | 0.0095 | 81% |
| Pb–O | 2.266 | 2 | 0.0031 | 0.0034 | 0.0042 | 0.0054 | 0.0074 | 0.0095 | 74% |
| Pb–O | 2.274 | 2 | 0.0033 | 0.0035 | 0.0044 | 0.0056 | 0.0077 | 0.0100 | 80% |
| Pb–O | 2.276 | 2 | 0.0032 | 0.0035 | 0.0045 | 0.0058 | 0.0080 | 0.0103 | 74% |
| Pb–O | 2.282 | 2 | 0.0034 | 0.0037 | 0.0047 | 0.0060 | 0.0083 | 0.0108 | 81% |
| Pb–O | 2.284 | 2 | 0.0031 | 0.0035 | 0.0045 | 0.0058 | 0.0080 | 0.0104 | 76% |
| Pb–O | 2.299 | 2 | 0.0035 | 0.0038 | 0.0049 | 0.0064 | 0.0089 | 0.0115 | 77% |
| Pb–O | 2.313 | 2 | 0.0036 | 0.0040 | 0.0051 | 0.0067 | 0.0093 | 0.0121 | 74% |
| Pb–O | 2.339 | 2 | 0.0037 | 0.0044 | 0.0061 | 0.0082 | 0.0115 | 0.0150 | 75% |
| Pb–O | 2.380 | 2 | 0.0040 | 0.0049 | 0.0070 | 0.0095 | 0.0136 | 0.0177 | 69% |
| Ca–Br | 2.944 | 2 | 0.0039 | 0.0051 | 0.0082 | 0.0117 | 0.0172 | 0.0227 | 63% |
| Ca–Br | 2.962 | 2 | 0.0039 | 0.0053 | 0.0086 | 0.0123 | 0.0180 | 0.0238 | 61% |
| Ca–Br | 3.032 | 2 | 0.0048 | 0.0071 | 0.0122 | 0.0177 | 0.0262 | 0.0347 | 60% |
| Ca–Br | 3.225 | 2 | 0.0065 | 0.0125 | 0.0229 | 0.0337 | 0.0501 | 0.0666 | 22% |
| Ba–Br | 3.204 | 2 | 0.0027 | 0.0040 | 0.0069 | 0.0100 | 0.0147 | 0.0195 | 70% |
| Ba–Br | 3.241 | 2 | 0.0030 | 0.0049 | 0.0087 | 0.0127 | 0.0188 | 0.0250 | 70% |
| Ba–Br | 3.341 | 2 | 0.0036 | 0.0069 | 0.0127 | 0.0188 | 0.0279 | 0.0371 | 56% |
| Ba–Br | 3.550 | 2 | 0.0055 | 0.0139 | 0.0266 | 0.0395 | 0.0590 | 0.0786 | 26% |
| Ba–Br | 3.765 | 2 | 0.0070 | 0.0203 | 0.0394 | 0.0588 | 0.0880 | 0.1172 | −7% |
| Ba–Br | 3.855 | 2 | 0.0069 | 0.0202 | 0.0393 | 0.0586 | 0.0876 | 0.1167 | −15% |
| Pb–Br | 3.379 | 2 | 0.0042 | 0.0096 | 0.0182 | 0.0270 | 0.0404 | 0.0537 | 30% |
| Pb–Br | 3.420 | 2 | 0.0047 | 0.0116 | 0.0221 | 0.0329 | 0.0492 | 0.0655 | 20% |
| Pb–Br | 3.432 | 2 | 0.0038 | 0.0078 | 0.0146 | 0.0216 | 0.0322 | 0.0428 | 35% |
| Pb–Br | 3.440 | 2 | 0.0036 | 0.0072 | 0.0135 | 0.0199 | 0.0297 | 0.0395 | 35% |
| Pb–Br | 3.489 | 2 | 0.0042 | 0.0093 | 0.0175 | 0.0260 | 0.0388 | 0.0516 | 26% |
| Pb–Br | 3.523 | 2 | 0.0047 | 0.0116 | 0.0221 | 0.0329 | 0.0491 | 0.0654 | 27% |
| Pb–Br | 3.526 | 2 | 0.0041 | 0.0089 | 0.0167 | 0.0248 | 0.0370 | 0.0493 | 27% |
| Pb–Br | 3.538 | 2 | 0.0045 | 0.0104 | 0.0197 | 0.0293 | 0.0437 | 0.0582 | 33% |
| Pb–Br | 3.588 | 2 | 0.0044 | 0.0105 | 0.0199 | 0.0296 | 0.0442 | 0.0589 | 24% |
| Pb–Br | 3.696 | 2 | 0.0051 | 0.0127 | 0.0244 | 0.0363 | 0.0543 | 0.0723 | 14% |
| Pb–Br | 3.723 | 2 | 0.0041 | 0.0089 | 0.0168 | 0.0250 | 0.0373 | 0.0496 | 17% |
| Pb–Br | 3.723 | 2 | 0.0052 | 0.0132 | 0.0255 | 0.0379 | 0.0567 | 0.0755 | 11% |
| Pb–Br | 3.732 | 2 | 0.0043 | 0.0099 | 0.0188 | 0.0279 | 0.0417 | 0.0555 | 19% |
| Pb–Br | 3.749 | 2 | 0.0044 | 0.0103 | 0.0197 | 0.0292 | 0.0436 | 0.0581 | 19% |
| Pb–Br | 3.760 | 2 | 0.0050 | 0.0127 | 0.0245 | 0.0364 | 0.0544 | 0.0725 | 12% |
| Pb–Br | 3.791 | 2 | 0.0044 | 0.0105 | 0.0200 | 0.0297 | 0.0443 | 0.0590 | 11% |
| Pb–Br | 3.798 | 2 | 0.0050 | 0.0127 | 0.0244 | 0.0363 | 0.0542 | 0.0722 | 18% |
| Pb–Br | 3.877 | 2 | 0.0053 | 0.0142 | 0.0273 | 0.0407 | 0.0609 | 0.0811 | 7% |
| Pb–Br | 3.879 | 2 | 0.0049 | 0.0128 | 0.0245 | 0.0365 | 0.0545 | 0.0726 | 8% |
| Pb–Br | 3.970 | 2 | 0.0055 | 0.0149 | 0.0288 | 0.0428 | 0.0641 | 0.0853 | 5% |
| Pb–Br | 3.983 | 2 | 0.0047 | 0.0117 | 0.0225 | 0.0334 | 0.0499 | 0.0665 | 7% |
| Pb–Br | 3.995 | 2 | 0.0050 | 0.0128 | 0.0246 | 0.0367 | 0.0548 | 0.0730 | 6% |
| Pb–Br | 4.015 | 2 | 0.0054 | 0.0142 | 0.0274 | 0.0407 | 0.0609 | 0.0811 | 10% |
| Pb–Br | 4.094 | 2 | 0.0048 | 0.0122 | 0.0233 | 0.0347 | 0.0519 | 0.0691 | 6% |

Where a shell is narrow, a measurement sees its thermal σ² and the static variance of its lengths added together. By kind, and split at any gap of over 0.2 Å, these are:

| Pair | Contacts in the primitive cell | Mean length (Å) | Static variance (Å²) | Thermal σ² at 20 K (Å²) | At 300 K | Range of lengths (Å) | Range of σ² at 300 K |
| --- | --- | --- | --- | --- | --- | --- | --- |
| Ca–O | 16 | 2.352 | 0.0022 | 0.0044 | 0.0078 | 2.282 to 2.427 | 0.0061 to 0.0106 |
| Br–O | 64 | 3.923 | 0.1086 | 0.0066 | 0.0280 | 3.390 to 4.529 | 0.0184 to 0.0434 |
| Ba–O | 16 | 2.651 | 0.0026 | 0.0043 | 0.0096 | 2.560 to 2.707 | 0.0073 to 0.0125 |
| Pb–O | 48 | 2.250 | 0.0024 | 0.0031 | 0.0054 | 2.176 to 2.380 | 0.0039 to 0.0095 |
| Ca–Br | 8 | 3.041 | 0.0124 | 0.0048 | 0.0188 | 2.944 to 3.225 | 0.0117 to 0.0337 |
| Ba–Br from 3.20 Å | 6 | 3.262 | 0.0033 | 0.0031 | 0.0138 | 3.204 to 3.341 | 0.0100 to 0.0188 |
| Ba–Br from 3.55 Å | 2 | 3.550 | 0.0000 | 0.0055 | 0.0395 | 3.550 to 3.550 | 0.0395 to 0.0395 |
| Ba–Br from 3.77 Å | 4 | 3.810 | 0.0020 | 0.0070 | 0.0587 | 3.765 to 3.855 | 0.0586 to 0.0588 |
| Pb–Br | 48 | 3.713 | 0.0436 | 0.0046 | 0.0320 | 3.379 to 4.094 | 0.0199 to 0.0428 |

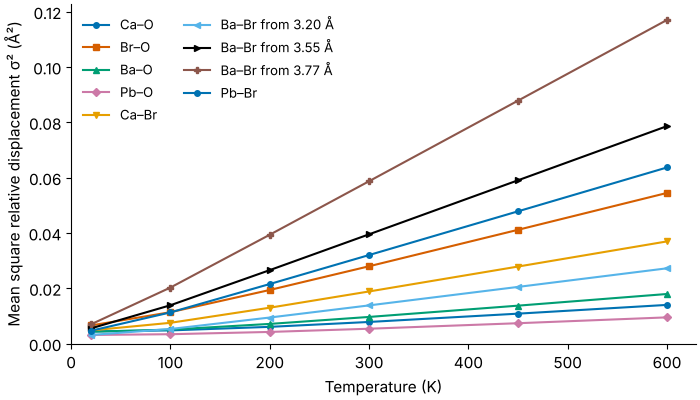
The mean σ² of each kind of near contact in F3. A stiff bond has a small value that rises slowly.

#### Pair distribution

Every pair within 13.5 Å adds a Gaussian of variance σ² at its distance. With ρᵢⱼ(r) the pairs of two elements per Å and per atom, each counted from both of its atoms, ρ the atoms per Å³ and w an element's weight, G(r) = Σ wᵢ·wⱼ·ρᵢⱼ(r)/(⟨w⟩²·r) − 4πr·ρ. Here ρ = 1/22.513. For X-rays w is taken as the atomic number, and for neutrons it is the natural element's scattering length in pymatgen's table. At 300 K, in 1/Å²:

| r (Å) | X-rays | neutrons |
| --- | --- | --- |
| 1.20 | −0.67 | −0.67 |
| 1.30 | −0.73 | −0.73 |
| 1.40 | −0.78 | −0.78 |
| 1.50 | −0.84 | −0.84 |
| 1.60 | −0.89 | −0.89 |
| 1.70 | −0.95 | −0.95 |
| 1.80 | −1.00 | −1.00 |
| 1.90 | −1.06 | −1.06 |
| 2.00 | −1.11 | −1.09 |
| 2.10 | −0.81 | −0.17 |
| 2.20 | 0.32 | 3.07 |
| 2.30 | 0.02 | 2.53 |
| 2.40 | −0.92 | 0.05 |
| 2.50 | −1.21 | −0.86 |
| 2.60 | −1.21 | −0.91 |
| 2.70 | −1.28 | −0.90 |
| 2.80 | −1.40 | −0.77 |
| 2.90 | −1.44 | −0.65 |
| 3.00 | −1.15 | −0.70 |
| 3.10 | 0.16 | −0.31 |
| 3.20 | −0.31 | −0.50 |
| 3.30 | 0.48 | −0.01 |
| 3.40 | 0.14 | 0.02 |
| 3.50 | 0.94 | 0.45 |
| 3.60 | 2.68 | 1.27 |
| 3.70 | 3.50 | 1.73 |
| 3.80 | 3.41 | 1.76 |
| 3.90 | 3.12 | 1.57 |
| 4.00 | 2.27 | 1.04 |
| 4.10 | 1.34 | 0.44 |
| 4.20 | 0.82 | 0.06 |
| 4.30 | 0.34 | −0.20 |
| 4.40 | −0.49 | −0.60 |
| 4.50 | −1.40 | −1.10 |
| 4.60 | −1.92 | −1.37 |
| 4.70 | −1.96 | −1.35 |
| 4.80 | −1.78 | −1.23 |
| 4.90 | −1.57 | −1.01 |
| 5.00 | −1.42 | −0.63 |
| 5.10 | −1.36 | −0.30 |
| 5.20 | −1.37 | −0.21 |
| 5.30 | −1.33 | −0.28 |
| 5.40 | −1.14 | −0.27 |
| 5.50 | −0.81 | −0.08 |
| 5.60 | −0.44 | 0.22 |
| 5.70 | −0.19 | 0.42 |
| 5.80 | −0.16 | 0.39 |
| 5.90 | −0.13 | 0.30 |
| 6.00 | 0.19 | 0.36 |
| 6.10 | 0.62 | 0.44 |
| 6.20 | 0.70 | 0.27 |
| 6.30 | 0.36 | −0.07 |
| 6.40 | −0.02 | −0.32 |
| 6.50 | −0.05 | −0.34 |
| 6.60 | 0.34 | −0.15 |
| 6.70 | 1.11 | 0.21 |
| 6.80 | 1.97 | 0.61 |
| 6.90 | 2.16 | 0.72 |
| 7.00 | 1.56 | 0.51 |
| 7.10 | 0.99 | 0.32 |
| 7.20 | 0.72 | 0.26 |
| 7.30 | 0.36 | 0.22 |
| 7.40 | 0.05 | 0.17 |
| 7.50 | 0.07 | 0.14 |
| 7.60 | 0.24 | 0.14 |
| 7.70 | 0.27 | 0.17 |
| 7.80 | 0.10 | 0.12 |
| 7.90 | −0.22 | −0.06 |
| 8.00 | −0.61 | −0.32 |

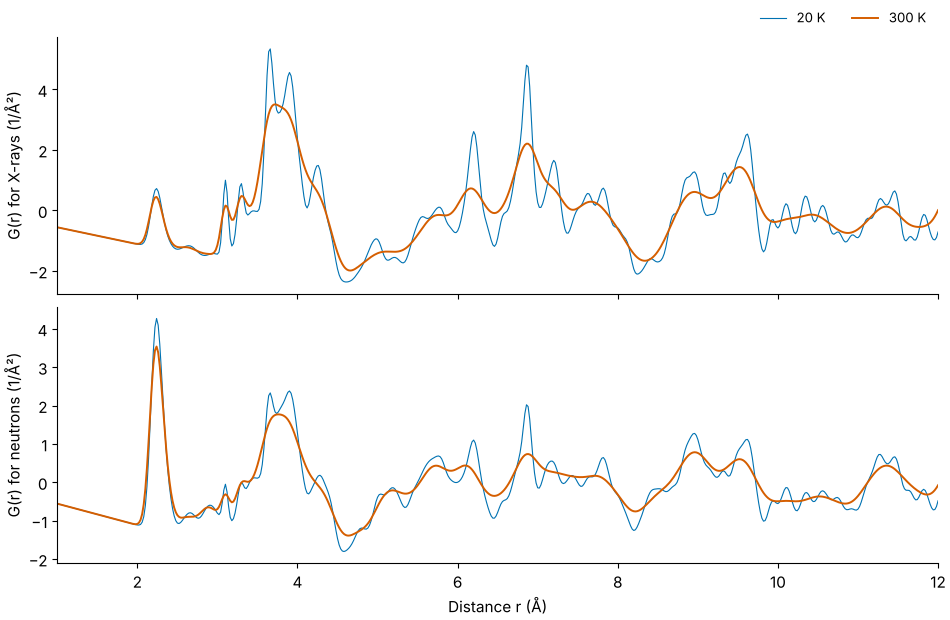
The reduced pair distribution function of F3 at 20 and 300 K, weighted for X-rays and for neutrons. The peaks' widths come from harmonic vibration alone, with no instrument's blur.

#### Kinetic energies and isotopes

An atom's kinetic energy K is half of its share of every mode's energy, and its mean force constant is its mass times its mean square angular frequency. K exceeds the classical 3kT/2 by an amount that, when hot, goes as the force constant over the mass, so among one element's sites the stiffest draws the heavy isotopes most. Modes too soft to count elsewhere are given their classical energy here. For a nominal isotope one unit heavier than the element's mean mass m, whether or not it has one, ln β = (K/kT − 3/2)/(m + 1), to first order in the mass. For the first site below at 300 K that is (48.398/25.852 − 1.5)/(16.00 + 1) = 21.89×10⁻³. Between two phases at equilibrium the difference of their 1000 ln β is the vibrational part of the fractionation, per thousand. In the heaviest elements the nucleus's size matters more.

| Element | Atoms | Nearest neighbour (Å) | K at 20 K (meV) | K at 300 K | K at 600 K | Force constant (N/m) | 1000 ln β at 300 K | At 600 K |
| --- | --- | --- | --- | --- | --- | --- | --- | --- |
| O | 2 | 2.208 | 33.098 | 48.398 | 82.589 | 130 | 21.89 | 5.73 |
| O | 2 | 2.183 | 35.107 | 49.499 | 83.192 | 146 | 24.40 | 6.41 |
| O | 2 | 2.227 | 32.743 | 48.374 | 82.593 | 130 | 21.84 | 5.73 |
| O | 2 | 2.276 | 32.489 | 47.993 | 82.366 | 124 | 20.97 | 5.47 |
| O | 2 | 2.209 | 33.940 | 48.880 | 82.854 | 137 | 22.99 | 6.03 |
| O | 2 | 2.220 | 33.830 | 48.790 | 82.803 | 135 | 22.78 | 5.97 |
| O | 2 | 2.250 | 32.550 | 48.149 | 82.460 | 126 | 21.32 | 5.58 |
| O | 2 | 2.219 | 33.329 | 48.573 | 82.692 | 133 | 22.29 | 5.84 |
| O | 2 | 2.183 | 33.378 | 48.642 | 82.727 | 133 | 22.45 | 5.88 |
| O | 2 | 2.176 | 32.850 | 48.389 | 82.591 | 130 | 21.87 | 5.73 |
| Ca | 2 | 2.296 | 19.600 | 42.331 | 79.367 | 116 | 3.35 | 0.85 |
| Ca | 2 | 2.282 | 18.666 | 42.159 | 79.283 | 111 | 3.18 | 0.81 |
| Br | 2 | 2.962 | 7.610 | 39.337 | 77.837 | 36 | 0.27 | 0.07 |
| Br | 2 | 2.944 | 8.203 | 39.446 | 77.892 | 43 | 0.32 | 0.08 |
| Br | 2 | 3.032 | 6.425 | 39.165 | 77.751 | 25 | 0.19 | 0.05 |
| Br | 2 | 3.241 | 7.487 | 39.320 | 77.828 | 35 | 0.26 | 0.07 |
| Ba | 2 | 2.560 | 9.166 | 39.650 | 77.996 | 96 | 0.24 | 0.06 |
| Ba | 2 | 2.584 | 8.859 | 39.607 | 77.974 | 91 | 0.23 | 0.06 |
| Pb | 2 | 2.227 | 8.369 | 39.695 | 78.024 | 155 | 0.17 | 0.04 |
| Pb | 2 | 2.183 | 8.397 | 39.690 | 78.022 | 154 | 0.17 | 0.04 |
| Pb | 2 | 2.208 | 8.766 | 39.727 | 78.040 | 160 | 0.18 | 0.04 |
| Pb | 2 | 2.234 | 8.179 | 39.636 | 77.993 | 145 | 0.16 | 0.04 |
| Pb | 2 | 2.219 | 8.518 | 39.747 | 78.052 | 164 | 0.18 | 0.05 |
| Pb | 2 | 2.209 | 8.781 | 39.782 | 78.069 | 170 | 0.19 | 0.05 |
| Pb | 2 | 2.183 | 8.925 | 39.828 | 78.094 | 178 | 0.20 | 0.05 |
| Pb | 2 | 2.176 | 8.897 | 39.781 | 78.069 | 170 | 0.19 | 0.05 |

### Limits

As a test, six supercells were drawn from the harmonic phonons' own distribution of displacements, with zero-point motion. This is the rms force that the harmonic constants miss in them, as a share of the whole, at the first of 100, 300 and 600 K where it passes 40%. The test's supercell is smaller than the phonons', and has harmonic constants of its own. A large share need not shift an element's mean frequency much.

| T (K) | All atoms of F3 | O | Ca | Br | Ba | Pb |
| --- | --- | --- | --- | --- | --- | --- |
| 600 | 37% | 37% | 41% | 42% | 37% | 37% |

The motion is harmonic, so the peaks are symmetric. These values have no error bar of their own. For Br in F3 42% of the rms force isn't harmonic at 600 K, so that element's motion is rough from there. No separate long-range electric term is added to the phonons, so the splitting of longitudinal from transverse optical modes is missing at Γ and rough near it. The Br–O shell has no clear end, as the next distance after 4.529 Å is 4.704 Å. A shell ends at the widest gap in its distances that begins within 1.35 times the shortest. For loose contacts a small change of structure can move that end far, so their counts and means can't be compared between polymorphs. The Br–O contacts stop at 4.529 Å, and the next is at 4.704 Å.

## Optical properties of BaCaPb4Br2O5 in polymorph F3

Values are for ordering F3-1 (P-1) alone. It stands for 100% of this polymorph's weight at 300 K, which includes any orderings that have no DFT of their own.

#### Set-up

The cell has 52 atoms, and these vectors in Å, which fix the axes x, y and z and all fractional coordinates: a₁ = (6.9198, -0.0136, 0.0263); a₂ = (-0.1028, 12.2398, -0.0236); a₃ = (-0.2776, -0.4314, 13.9527). The ground state is that of r²SCAN+rVV10 in VASP, at 600 eV on a 3×2×2 mesh, with 512 valence electrons.

```
       N       E                     dE             d eps       ncg     rms          rms(c)
DAV:   1    -0.136006916247E+04   -0.13601E+04   -0.10612E+01  6648   0.174E+01    0.267E+00
DAV:   2    -0.136005590855E+04    0.13254E-01   -0.12082E+00  8256   0.524E+00    0.166E+00
DAV:   3    -0.136003859588E+04    0.17313E-01   -0.17299E-01  8280   0.189E+00    0.123E+00
DAV:   4    -0.136003851993E+04    0.75949E-04   -0.33505E-02  8456   0.123E+00    0.623E-01
DAV:   5    -0.136003790375E+04    0.61619E-03   -0.20560E-02  7728   0.486E-01    0.211E-01
DAV:   6    -0.136003742027E+04    0.48348E-03   -0.50840E-03  8320   0.385E-01    0.893E-02
DAV:   7    -0.136003752889E+04   -0.10862E-03   -0.23556E-03  7984   0.147E-01    0.650E-02
DAV:   8    -0.136003746016E+04    0.68724E-04   -0.22011E-04  6488   0.102E-01    0.271E-02
DAV:   9    -0.136003745945E+04    0.71189E-06   -0.18745E-04  5992   0.507E-02    0.159E-02
DAV:  10    -0.136003745367E+04    0.57793E-05   -0.16855E-05  3496   0.366E-02
   1 F= -.13600375E+04 E0= -.13600375E+04  d E =-.548724E-24
```

Its density was then held while many empty bands were found on other meshes. ε₂ is the sum of the squared dipoles of all the vertical transitions at each energy, broadened by Gaussians of 0.1 eV, since tetrahedra need too much memory in so large a cell. This treats electrons and holes as independent, so it has no excitons, no local fields and no transitions that need a phonon. These are the optical run's main settings.

```
ENCUT = 600
NBANDS = 583
ISMEAR = 0
SIGMA = 0.1
METAGGA = R2SCAN
LUSE_VDW = True
BPARAM = 11.95
CPARAM = 0.0093
ICHARG = 11
LOPTICS = True
OMEGAMAX = 120
NEDOS = 12001
CSHIFT = 1e-06
```

#### Convergence

On the 3×1×1 mesh VASP's real part begins with the static tensor:

```
  frequency dependent      REAL DIELECTRIC FUNCTION (independent particle, no local field effects) density-density
     E(ev)        X           Y           Z
    0.000000    5.091981    4.944713    4.761039
```

On the 4×2×2 mesh VASP's real part begins with the static tensor:

```
  frequency dependent      REAL DIELECTRIC FUNCTION (independent particle, no local field effects) density-density
     E(ev)        X           Y           Z
    0.000000    5.077104    4.802031    4.902251
```

| Mesh | Distinct points | Bands | Complete to (eV) | Least direct gap (eV) | ε₁(0) along x | Along y | Along z | Mean |
| --- | --- | --- | --- | --- | --- | --- | --- | --- |
| 3×1×1 | 2 | 592 | 22.23 | 2.373 | 5.091 | 4.944 | 4.760 | 4.932 |
| 4×2×2 | 12 | 592 | 22.14 | 2.373 | 5.076 | 4.801 | 4.902 | 4.926 |

A run is complete up to its top band's lowest level, measured from the valence top. VASP rounds the number of bands up to suit its processors, so two meshes can have unlike numbers. The finer mesh is the one used from here on. As a check, the static limit was also summed directly from the dipoles at the mesh's points, as ε = 1 + (8π e²/V) Σ w r²/ΔE, where r² is the squared dipole as a mean over x, y and z, with e² = 14.400 eV Å, V = 1181.76 Å³ and w each point's weight with its spins. That gives 4.926, against 4.927 from VASP. Up to 20 eV, where both runs are complete, this sum is 4.778 on the coarser mesh and 4.772 on the finer. The table shows how this sum and the oscillator strengths build up with the transitions' energy.

| Up to (eV) | ε₁(0) so far | Electrons' worth of strength |
| --- | --- | --- |
| 3 | 1.018 | 0.13 |
| 4 | 1.415 | 4.79 |
| 5 | 2.180 | 18.20 |
| 6 | 2.865 | 35.82 |
| 7 | 3.356 | 53.50 |
| 8 | 3.714 | 70.68 |
| 9 | 3.950 | 85.21 |
| 10 | 4.119 | 98.24 |
| 12 | 4.377 | 124.55 |
| 14 | 4.523 | 145.52 |
| 16 | 4.622 | 164.38 |
| 18 | 4.701 | 184.27 |
| 20 | 4.772 | 206.12 |
| 22 | 4.820 | 223.92 |
| 24 | 4.846 | 235.77 |
| 26 | 4.859 | 242.41 |
| 28 | 4.878 | 254.88 |
| 30 | 4.892 | 264.63 |
| all | 4.926 | 299.11 |

A complete set of bands would give about the cell's 512 electrons, so 213 are missing, all in transitions above 22.14 eV. One electron's strength at the energy ΔE adds (4π e² ħ²/mV)/ΔE² = 1.17 eV²/ΔE² to the static permittivity. So the permittivity here is too low, by at most 213 × 1.17/22.14² = 0.51, and by less as far as those transitions lie higher.

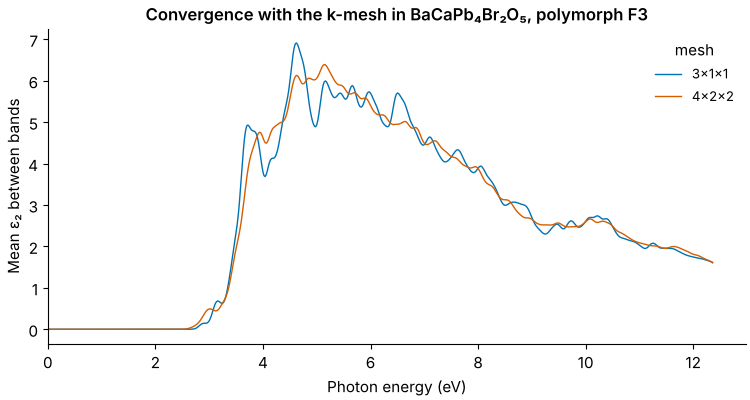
The mean ε₂ of transitions between bands on each k-mesh, as calculated, with no shift and no further smoothing.

#### The gap

The band edges were sought on the finer mesh and in a further run at the held density, at Γ and at the band edges' own points. These are VASP's levels in eV round the gap, where the edges and the least direct gap lie.

```
 k-point     1 :       0.0000    0.0000    0.0000
  band No.  band energies     occupation
    255       2.0255      2.00000
    256       2.1892      2.00000
    257       4.5621      0.00000
    258       4.7855      0.00000
```

So r²SCAN+rVV10 has the valence top at Γ and the conduction bottom at Γ, and its gap is 4.5621 − 2.1892 = 2.373 eV. The least direct gap is 2.373 eV, at Γ.

A semilocal functional tends to make gaps too narrow, so the levels were calculated again in the hybrid HSE06. A gap needs fewer k-points than a spectrum does. It was run at 500 eV on a 3×2×1 mesh, with the band edges' own points added at no weight where the mesh lacks them. r²SCAN was run first with the same settings and no rVV10, to give the starting orbitals and a gap to compare with.

```
 k-point     1 :       0.0000    0.0000    0.0000
  band No.  band energies     occupation
    255       2.0439      2.00000
    256       2.2050      2.00000
    257       4.6226      0.00000
    258       4.8465      0.00000
```

Its gap is 4.6226 − 2.2050 = 2.418 eV, and its least direct gap among these few points 2.418 eV. The hybrid then took these settings and cycles.

```
ENCUT = 500
NBANDS = 288
GGA = PE
LHFCALC = True
HFSCREEN = 0.20787
PRECFOCK = Fast
```

```
       N       E                     dE             d eps       ncg     rms          rms(c)
DAV:   1    -0.360298543646E+03   -0.36030E+03   -0.41170E+01  3136   0.610E+01    0.613E+00
DAV:   2    -0.360065625417E+03    0.23292E+00   -0.28979E+00  3816   0.103E+01    0.485E+00
DAV:   3    -0.359701972584E+03    0.36365E+00   -0.61167E-01  3680   0.706E+00    0.333E+00
DAV:   4    -0.359575339978E+03    0.12663E+00   -0.24390E-01  3488   0.426E+00    0.226E+00
DAV:   5    -0.359530124765E+03    0.45215E-01   -0.69929E-02  2704   0.233E+00    0.156E+00
DAV:   6    -0.359514336399E+03    0.15788E-01   -0.33621E-02  2936   0.132E+00    0.108E+00
DAV:   7    -0.359508669510E+03    0.56669E-02   -0.91628E-03  2280   0.815E-01    0.772E-01
DAV:   8    -0.359506368522E+03    0.23010E-02   -0.42552E-03  1912   0.514E-01    0.554E-01
DAV:   9    -0.359505318406E+03    0.10501E-02   -0.14443E-03  1336   0.366E-01    0.408E-01
DAV:  10    -0.359504819698E+03    0.49871E-03   -0.95083E-04  1320   0.256E-01
   1 F= -.35950482E+03 E0= -.35950482E+03  d E =-.100525E-25
```

These are its levels at every point that was run.

```
 k-point     1 :       0.0000    0.0000    0.0000
  band No.  band energies     occupation
    255       1.6603      2.00000
    256       1.8428      2.00000
    257       4.6879      0.00000
    258       4.9337      0.00000
 k-point     2 :       0.3333    0.0000    0.0000
  band No.  band energies     occupation
    255       1.2980      2.00000
    256       1.4298      2.00000
    257       4.9689      0.00000
    258       5.1626      0.00000
 k-point     3 :       0.0000    0.5000    0.0000
  band No.  band energies     occupation
    255       1.7791      2.00000
    256       1.7956      2.00000
    257       4.9178      0.00000
    258       4.9671      0.00000
 k-point     4 :       0.3333    0.5000    0.0000
  band No.  band energies     occupation
    255       1.3607      2.00000
    256       1.4041      2.00000
    257       5.0473      0.00000
    258       5.1223      0.00000
```

The valence top lies at Γ and the conduction bottom at Γ, so the gap is 4.6879 − 1.8428 = 2.845 eV. Among these points the least direct gap is 2.845 eV, at Γ. At the same settings the hybrid thus changes the gap by +0.427 eV. Those settings, with no rVV10, a lower cutoff and fewer points, take the gap from r²SCAN+rVV10's 2.373 to 2.418 eV, which no error bar here covers. Against the gap of the spectrum's own bands, HSE06's lies 2.8451 − 2.3729 = 0.4722 eV higher. Moving all their empty levels up by that puts their least direct gap at 2.373 + 0.472 = 2.85 eV.

For an error bar both were run again on a 2×1×1 mesh. First r²SCAN, then HSE06:

```
 k-point     1 :       0.0000    0.0000    0.0000
  band No.  band energies     occupation
    255       2.0426      2.00000
    256       2.2045      2.00000
    257       4.6218      0.00000
    258       4.8466      0.00000
```

```
 k-point     1 :       0.0000    0.0000    0.0000
  band No.  band energies     occupation
    255       1.6577      2.00000
    256       1.8399      2.00000
    257       4.6904      0.00000
    258       4.9368      0.00000
```

Here the gaps are 4.6218 − 2.2045 = 2.417 eV and 4.6904 − 1.8399 = 2.851 eV, so the hybrid's change is +0.433 eV. HSE06's gaps on the two meshes differ by |2.8451 − 2.8505| = 0.0054 eV.

Heavy atoms' orbitals make up part of the band edges, so r²SCAN was also run with spinors and spin–orbit coupling, self-consistently on a 2×1×1 mesh with the band edges' own points added. Without the coupling it gave edges that are already printed above. These are the edges with it, where each level holds one electron.

```
 k-point     1 :       0.0000    0.0000    0.0000
  band No.  band energies     occupation
    509       1.9936      1.00000
    510       1.9936      1.00000
    511       2.1574      1.00000
    512       2.1574      1.00000
    513       4.4767      0.00000
    514       4.4767      0.00000
    515       4.6586      0.00000
    516       4.6586      0.00000
```

The gap goes from 4.6218 − 2.2045 = 2.417 eV to 4.4767 − 2.1574 = 2.319 eV, a change of -0.098 eV. Added to HSE06's gap, that gives 2.75 eV. The spectrum below leaves the coupling out.

#### Which transitions are allowed

A transition's oscillator strength along an axis is f = ΔE |r|² / (ħ²/2m), with r the dipole between its two states, read from VASP's file WAVEDER. It is added up over degenerate levels, for one spin. ħ²/2m is 3.810 eV Å². Here and below, physical constants are CODATA's. V1 is the highest filled band and C1 the lowest empty one. Here a transition counts as allowed if f reaches 0.05 along some axis, as forbidden if it stays under 0.001, and as weak in between. These are the lowest at the points of the further run, among those from at most the 11 highest filled bands to at most the 7 lowest empty ones, with r²SCAN+rVV10's own energies.

At Γ:

| ΔE (eV) | From | To | r² along x, y, z (Å²) | f along x | f along y | f along z | Kind |
| --- | --- | --- | --- | --- | --- | --- | --- |
| 2.373 | V1 (O p 58% and Pb s 26%) | C1 (Pb p 51% and O p 22%) | 0.0000, 0.0000, 0.0000 | 0.0000 | 0.0000 | 0.0000 | forbidden |
| 2.537 | V2 (O p 61%, Pb s 24% and Pb p 10%) | C1 (Pb p 51% and O p 22%) | 0.0000, 0.0000, 0.0000 | 0.0000 | 0.0000 | 0.0000 | forbidden |
| 2.596 | V1 (O p 58% and Pb s 26%) | C2 (Pb p 47% and O p 24%) | 0.0000, 0.0000, 0.0000 | 0.0000 | 0.0000 | 0.0000 | forbidden |
| 2.719 | V1 (O p 58% and Pb s 26%) | C3 (Pb p 45% and O p 26%) | 0.0000, 0.0000, 0.0000 | 0.0000 | 0.0000 | 0.0000 | forbidden |
| 2.760 | V2 (O p 61%, Pb s 24% and Pb p 10%) | C2 (Pb p 47% and O p 24%) | 0.0000, 0.0000, 0.0000 | 0.0000 | 0.0000 | 0.0000 | forbidden |
| 2.769 | V3 (O p 59%, Pb s 23% and Pb p 11%) | C1 (Pb p 51% and O p 22%) | 0.0000, 0.0000, 0.0000 | 0.0000 | 0.0000 | 0.0000 | forbidden |
| 2.819 | V4 (O p 57%, Pb s 25% and Pb p 10%) | C1 (Pb p 51% and O p 22%) | 0.0000, 0.0000, 0.0000 | 0.0000 | 0.0000 | 0.0000 | forbidden |
| 2.881 | V5 (O p 58% and Pb s 23%) | C1 (Pb p 51% and O p 22%) | 0.0001, 0.1792, 0.0165 | 0.0001 | 0.1355 | 0.0125 | allowed |
| 2.883 | V2 (O p 61%, Pb s 24% and Pb p 10%) | C3 (Pb p 45% and O p 26%) | 0.0000, 0.0000, 0.0000 | 0.0000 | 0.0000 | 0.0000 | forbidden |
| 2.927 | V6 (O p 61% and Pb s 21%) | C1 (Pb p 51% and O p 22%) | 0.0082, 0.0001, 0.0098 | 0.0063 | 0.0001 | 0.0075 | weak |
| 2.988 | V1 (O p 58% and Pb s 26%) | C4 (Pb p 40%, O p 30% and Pb s 10%) | 0.0008, 0.0036, 0.0024 | 0.0006 | 0.0028 | 0.0019 | weak |
| 2.993 | V3 (O p 59%, Pb s 23% and Pb p 11%) | C2 (Pb p 47% and O p 24%) | 0.0000, 0.0000, 0.0000 | 0.0000 | 0.0000 | 0.0000 | forbidden |

The lowest transition, at Γ, goes from O p 58% and Pb s 26% to Pb p 51% and O p 22%. It is forbidden. The lowest allowed one at the points listed lies 0.508 eV higher, at Γ.

#### The spectrum

These are rows of VASP's imaginary part, every 0.1 eV and then every 0.5, on the 4×2×2 mesh, from just under the gap, before any shift.

```
  frequency dependent IMAGINARY DIELECTRIC FUNCTION (independent particle, no local field effects) density-density
     E(ev)      X         Y         Z
    2.100000    0.000000    0.000000    0.000000
    2.200000    0.000000    0.000000    0.000000
    2.300000    0.000000    0.000000    0.000000
    2.400000    0.000003    0.000003    0.000025
    2.500000    0.000166    0.000137    0.002153
    2.600000    0.002436    0.001236    0.037636
    2.700000    0.018376    0.006845    0.165070
    2.800000    0.109010    0.044971    0.318918
    2.900000    0.381938    0.096013    0.560293
    3.000000    0.334384    0.097126    1.029422
    3.100000    0.243512    0.140320    0.995761
    3.200000    0.528723    0.249245    0.844203
    3.300000    0.656736    0.488484    1.055195
    3.400000    1.084972    0.790415    1.794138
    3.500000    1.759547    1.104725    3.039175
    3.600000    2.375080    1.580953    3.947024
    3.700000    3.273313    2.309079    5.458223
    3.800000    4.315968    2.582713    6.090686
    3.900000    4.945775    3.150940    5.913824
    4.000000    4.630137    3.512389    5.674145
    4.100000    4.784592    3.592564    5.400619
    4.200000    5.050724    4.020705    5.519675
    4.300000    4.892033    4.287725    5.703778
    4.400000    5.167792    4.478371    5.527750
    4.500000    5.915919    5.477849    5.274010
    4.600000    6.932634    5.986271    5.413309
    4.700000    6.629662    6.339731    5.013196
    4.800000    5.422621    7.491921    4.986453
    4.900000    5.476786    7.282060    5.395819
    5.000000    5.969029    7.010238    5.290872
    5.100000    6.463992    7.475674    5.043664
    5.200000    6.679584    7.243318    5.040257
    5.300000    6.408942    6.775517    5.006806
    5.400000    6.136866    6.597953    4.934156
    5.500000    6.020894    6.905876    4.647489
    5.600000    6.108164    6.672404    4.274777
    5.700000    7.117675    5.854811    4.163831
    5.800000    7.198915    5.351228    4.240790
    5.900000    6.851756    5.448838    4.407639
    6.000000    6.830134    5.180913    4.186249
    6.100000    6.404246    5.102833    4.151027
    6.200000    5.876433    5.431811    4.195519
    6.300000    5.977301    5.216221    4.159486
    6.400000    5.903156    4.812646    4.139571
    6.500000    5.899269    4.690511    4.179263
    6.600000    6.167884    4.805235    4.065150
    6.700000    6.083612    4.875125    3.933895
    6.800000    5.625521    4.828687    4.056551
    6.900000    5.427424    4.852724    4.057068
    7.000000    4.928608    4.602050    3.961221
    7.100000    4.914741    4.542847    3.957595
    7.200000    5.023391    4.499567    4.141892
    7.300000    4.774256    4.370717    4.113208
    7.400000    4.726848    4.181704    3.960432
    7.500000    4.658466    4.140597    3.718436
    7.600000    4.440127    4.230293    3.704811
    7.700000    4.372198    4.003471    3.609896
    7.800000    4.370439    3.800337    3.574624
    7.900000    4.501057    3.762280    3.448291
    8.000000    4.568466    3.591618    3.503701
    8.100000    4.163551    3.305577    3.469324
    8.200000    3.864391    3.236368    3.393584
    8.300000    3.742721    3.092988    3.301237
    8.400000    3.695889    2.745803    3.107268
    8.500000    3.622346    2.617537    3.133508
    8.600000    3.431214    2.580436    3.190108
    8.700000    3.193831    2.426623    3.028185
    8.800000    3.129692    2.368139    2.746420
    8.900000    2.984995    2.364633    2.719523
    9.000000    2.846553    2.335393    2.779506
    9.100000    2.707014    2.270678    2.699207
    9.200000    2.661408    2.245630    2.653096
    9.300000    2.668769    2.237150    2.655378
    9.400000    2.556566    2.290678    2.751077
    9.500000    2.513528    2.349849    2.820659
    9.600000    2.372983    2.301366    2.785745
    9.700000    2.289989    2.275491    2.850956
    9.800000    2.211284    2.367943    2.855112
    9.900000    2.121621    2.407889    2.975408
   10.000000    2.158573    2.455407    3.177133
   10.100000    2.223742    2.597329    3.156896
   10.200000    2.169637    2.618974    2.960516
   10.300000    2.143432    2.652999    3.023757
   10.400000    2.124095    2.543959    3.064264
   10.500000    2.018095    2.360396    3.090557
   10.600000    1.857111    2.351061    2.875526
   10.700000    1.810635    2.310244    2.779462
   10.800000    1.765463    2.180995    2.692810
   10.900000    1.629549    2.130865    2.640498
   11.000000    1.589630    2.149623    2.513749
   11.100000    1.587625    2.224098    2.360593
   11.200000    1.622216    2.197607    2.267816
   11.300000    1.613221    2.169915    2.248628
   11.400000    1.561246    2.131344    2.216605
   11.500000    1.615588    2.207271    2.048759
   11.600000    1.670251    2.316399    1.994473
   11.700000    1.610034    2.378553    1.972194
   11.800000    1.565928    2.282897    1.937410
   11.900000    1.520573    2.168329    1.925770
   12.000000    1.466795    2.076988    1.886491
   12.100000    1.465969    2.025603    1.820515
   12.200000    1.456022    1.947021    1.733882
   12.300000    1.408933    1.868017    1.685513
   12.500000    1.269879    1.721948    1.585184
   13.000000    1.300097    1.594131    1.420326
   13.500000    1.237943    1.637483    1.356736
   14.000000    1.187715    1.472230    1.326293
   14.500000    1.078362    1.370619    1.275737
   15.000000    1.085267    1.278365    1.185527
   15.500000    0.987513    1.074118    1.096442
   16.000000    0.940045    0.922965    0.991500
   16.500000    0.923457    0.894520    0.924063
   17.000000    1.288661    1.049276    1.089533
   17.500000    1.427934    1.017582    1.106650
   18.000000    1.311829    1.017480    0.944856
   18.500000    1.258590    0.965510    1.049364
   19.000000    1.096107    1.052698    1.082606
   19.500000    0.892595    1.181808    0.975301
   20.000000    0.826644    1.153803    1.037895
   20.500000    0.714918    0.917924    0.947234
   21.000000    0.681049    0.742361    0.818123
   21.500000    0.670683    0.659482    0.690796
   22.000000    0.596839    0.612207    0.681730
```

Every transition under 30 eV was moved up by the 0.472 eV that brings the gap to HSE06's, with its dipole kept, and ε₁ was found again. That takes the mean static permittivity from 4.93 to 4.65, with principal values from 4.51 to 4.86.

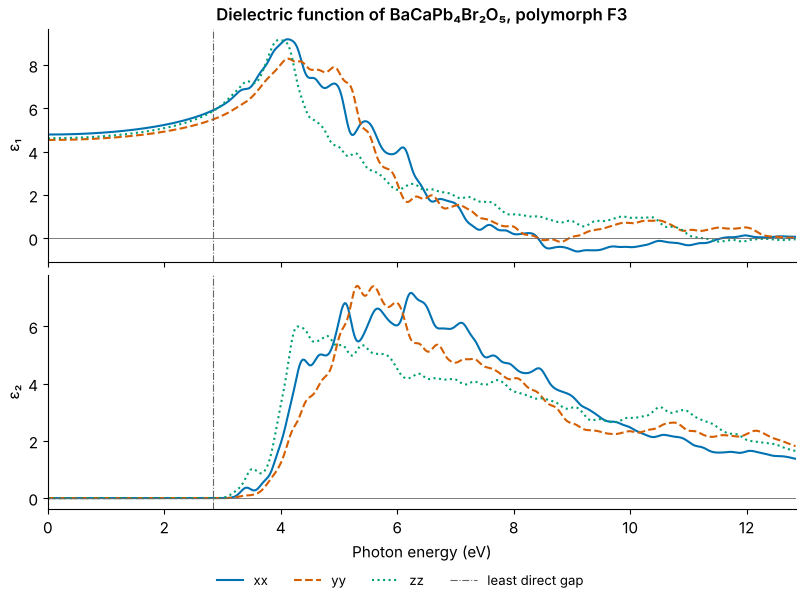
The real (top) and imaginary (bottom) diagonal parts of the dielectric tensor from independent transitions in r²SCAN+rVV10, moved up by 0.47 eV to HSE06's gap, smoothed by 0.05 eV.

The table gives the tensor that results, in the axes above, each value as a mean over 0.02 eV. The complex index is n + ik = √ε, the absorption coefficient is α = 4πk/λ, and the reflectance face on is |(√ε − 1)/(√ε + 1)|². In the table n, k and α are those of the mean of the tensor's diagonal, and R is the mean over its three principal polarisations.

| Energy (eV) | ε₁ xx | ε₁ yy | ε₁ zz | ε₁ xy | ε₁ xz | ε₁ yz | ε₂ xx | ε₂ yy | ε₂ zz | ε₂ xy | ε₂ xz | ε₂ yz | n | k | α (1/µm) | R (%) |
| --- | --- | --- | --- | --- | --- | --- | --- | --- | --- | --- | --- | --- | --- | --- | --- | --- |
| 0.0 | 4.79 | 4.54 | 4.62 | -0.01 | 0.13 | 0.04 | 0.00 | 0.00 | 0.00 | 0.00 | 0.00 | 0.00 | 2.157 | 0.000 | 0.00 | 13.4 |
| 0.5 | 4.82 | 4.56 | 4.65 | -0.01 | 0.13 | 0.04 | 0.00 | 0.00 | 0.00 | 0.00 | 0.00 | 0.00 | 2.162 | 0.000 | 0.00 | 13.5 |
| 1.0 | 4.89 | 4.63 | 4.72 | -0.01 | 0.13 | 0.04 | 0.00 | 0.00 | 0.00 | 0.00 | 0.00 | 0.00 | 2.179 | 0.000 | 0.00 | 13.7 |
| 1.5 | 5.02 | 4.74 | 4.86 | -0.01 | 0.14 | 0.04 | 0.00 | 0.00 | 0.00 | 0.00 | 0.00 | 0.00 | 2.208 | 0.000 | 0.00 | 14.2 |
| 1.9 | 5.18 | 4.88 | 5.03 | -0.02 | 0.15 | 0.04 | 0.00 | 0.00 | 0.00 | 0.00 | 0.00 | 0.00 | 2.244 | 0.000 | 0.00 | 14.7 |
| 2.0 | 5.23 | 4.93 | 5.09 | -0.02 | 0.16 | 0.04 | 0.00 | 0.00 | 0.00 | 0.00 | 0.00 | 0.00 | 2.254 | 0.000 | 0.00 | 14.9 |
| 2.1 | 5.29 | 4.97 | 5.15 | -0.02 | 0.16 | 0.04 | 0.00 | 0.00 | 0.00 | 0.00 | 0.00 | 0.00 | 2.266 | 0.000 | 0.00 | 15.0 |
| 2.2 | 5.35 | 5.02 | 5.21 | -0.02 | 0.17 | 0.04 | 0.00 | 0.00 | 0.00 | 0.00 | 0.00 | 0.00 | 2.279 | 0.000 | 0.00 | 15.2 |
| 2.3 | 5.42 | 5.08 | 5.28 | -0.02 | 0.17 | 0.05 | 0.00 | 0.00 | 0.00 | 0.00 | 0.00 | 0.00 | 2.293 | 0.000 | 0.00 | 15.4 |
| 2.4 | 5.49 | 5.14 | 5.37 | -0.02 | 0.18 | 0.05 | 0.00 | 0.00 | 0.00 | 0.00 | 0.00 | 0.00 | 2.309 | 0.000 | 0.00 | 15.6 |
| 2.5 | 5.57 | 5.21 | 5.46 | -0.02 | 0.18 | 0.05 | 0.00 | 0.00 | 0.00 | 0.00 | 0.00 | 0.00 | 2.326 | 0.000 | 0.00 | 15.9 |
| 2.6 | 5.66 | 5.28 | 5.56 | -0.02 | 0.19 | 0.05 | 0.00 | 0.00 | 0.00 | 0.00 | 0.00 | 0.00 | 2.345 | 0.000 | 0.00 | 16.2 |
| 2.7 | 5.75 | 5.36 | 5.67 | -0.02 | 0.20 | 0.05 | 0.00 | 0.00 | 0.00 | 0.00 | 0.00 | 0.00 | 2.366 | 0.000 | 0.00 | 16.5 |
| 2.8 | 5.86 | 5.45 | 5.81 | -0.02 | 0.21 | 0.06 | 0.00 | 0.00 | 0.00 | 0.00 | 0.00 | 0.00 | 2.389 | 0.000 | 0.00 | 16.8 |
| 2.9 | 5.99 | 5.55 | 5.97 | -0.02 | 0.23 | 0.06 | 0.00 | 0.00 | 0.00 | 0.00 | 0.00 | 0.00 | 2.416 | 0.000 | 0.00 | 17.2 |
| 3.0 | 6.14 | 5.67 | 6.18 | -0.02 | 0.25 | 0.06 | 0.00 | 0.00 | 0.01 | 0.00 | 0.00 | 0.00 | 2.449 | 0.001 | 0.02 | 17.6 |
| 3.1 | 6.32 | 5.80 | 6.45 | -0.02 | 0.28 | 0.07 | 0.00 | 0.00 | 0.07 | 0.00 | 0.01 | 0.00 | 2.488 | 0.005 | 0.16 | 18.2 |
| 3.2 | 6.55 | 5.96 | 6.71 | -0.02 | 0.33 | 0.08 | 0.03 | 0.01 | 0.21 | 0.00 | 0.04 | 0.01 | 2.532 | 0.016 | 0.53 | 18.8 |
| 3.3 | 6.84 | 6.14 | 6.97 | -0.03 | 0.35 | 0.09 | 0.18 | 0.06 | 0.36 | 0.00 | 0.13 | 0.01 | 2.579 | 0.039 | 1.31 | 19.4 |
| 3.4 | 6.89 | 6.28 | 7.29 | -0.03 | 0.26 | 0.09 | 0.42 | 0.10 | 0.70 | 0.00 | 0.22 | 0.03 | 2.613 | 0.078 | 2.67 | 20.0 |
| 3.5 | 6.98 | 6.51 | 7.18 | -0.02 | 0.15 | 0.08 | 0.27 | 0.10 | 1.10 | 0.02 | 0.15 | 0.05 | 2.627 | 0.093 | 3.31 | 20.2 |
| 3.6 | 7.47 | 6.80 | 7.18 | -0.07 | 0.17 | 0.08 | 0.28 | 0.16 | 0.90 | 0.01 | 0.06 | 0.05 | 2.675 | 0.083 | 3.04 | 20.8 |
| 3.7 | 7.83 | 7.15 | 7.76 | -0.05 | 0.23 | 0.09 | 0.59 | 0.31 | 0.85 | -0.04 | 0.01 | 0.06 | 2.755 | 0.106 | 3.96 | 21.9 |
| 3.8 | 8.22 | 7.46 | 8.49 | -0.04 | 0.42 | 0.11 | 0.72 | 0.60 | 1.22 | -0.01 | -0.04 | 0.10 | 2.842 | 0.149 | 5.73 | 23.1 |
| 3.9 | 8.77 | 7.71 | 9.14 | -0.07 | 0.54 | 0.07 | 1.31 | 0.85 | 2.15 | -0.02 | 0.30 | 0.14 | 2.933 | 0.245 | 9.70 | 24.4 |
| 4.0 | 8.95 | 8.03 | 9.16 | -0.07 | 0.17 | 0.08 | 1.87 | 1.19 | 3.28 | -0.02 | 0.42 | 0.23 | 2.973 | 0.356 | 14.42 | 25.3 |
| 4.1 | 9.25 | 8.35 | 9.12 | -0.11 | 0.01 | -0.21 | 2.69 | 1.77 | 4.26 | -0.04 | 0.12 | 0.33 | 3.023 | 0.481 | 19.98 | 26.4 |
| 4.2 | 9.14 | 8.19 | 8.38 | -0.12 | 0.34 | -0.39 | 3.50 | 2.44 | 5.78 | -0.12 | -0.15 | 0.02 | 2.999 | 0.651 | 27.72 | 27.1 |
| 4.3 | 8.80 | 8.18 | 6.90 | -0.08 | 0.65 | -0.31 | 4.56 | 2.68 | 6.02 | -0.24 | 0.23 | -0.17 | 2.921 | 0.756 | 32.97 | 27.0 |
| 4.4 | 7.68 | 8.12 | 6.18 | 0.13 | 0.34 | -0.19 | 4.94 | 3.32 | 5.98 | -0.23 | 0.47 | -0.45 | 2.833 | 0.838 | 37.35 | 26.7 |
| 4.5 | 7.35 | 7.75 | 5.47 | 0.13 | 0.29 | 0.18 | 4.53 | 3.53 | 5.55 | -0.07 | 0.22 | -0.32 | 2.745 | 0.826 | 37.69 | 25.7 |
| 4.6 | 7.44 | 7.81 | 5.47 | 0.08 | 0.50 | 0.02 | 4.88 | 3.70 | 5.46 | -0.14 | 0.36 | -0.23 | 2.761 | 0.848 | 39.52 | 26.0 |
| 4.7 | 6.95 | 7.73 | 5.20 | 0.24 | 0.42 | 0.20 | 5.06 | 4.13 | 5.52 | -0.16 | 0.54 | -0.51 | 2.727 | 0.899 | 42.82 | 26.1 |
| 4.8 | 6.94 | 7.63 | 4.76 | 0.40 | 0.38 | 0.60 | 4.93 | 4.28 | 5.76 | 0.01 | 0.61 | -0.31 | 2.701 | 0.924 | 44.93 | 26.2 |
| 4.9 | 7.19 | 7.98 | 4.26 | 0.30 | 0.31 | 0.66 | 5.32 | 4.72 | 5.39 | 0.32 | 0.87 | 0.07 | 2.716 | 0.948 | 47.06 | 26.4 |
| 5.0 | 7.06 | 7.71 | 4.28 | 0.06 | -0.17 | 0.42 | 6.20 | 5.71 | 5.33 | 0.33 | 1.01 | 0.34 | 2.731 | 1.052 | 53.32 | 27.4 |
| 5.1 | 5.93 | 7.17 | 3.85 | 0.00 | -0.60 | 0.20 | 7.03 | 6.00 | 5.35 | 0.35 | 0.57 | 0.27 | 2.644 | 1.159 | 59.89 | 27.8 |
| 5.2 | 4.62 | 7.19 | 3.78 | -0.28 | -0.37 | 0.13 | 6.26 | 6.65 | 4.89 | 0.33 | 0.02 | 0.22 | 2.558 | 1.160 | 61.15 | 27.0 |
| 5.3 | 4.97 | 6.00 | 4.00 | -0.27 | 0.08 | 0.17 | 5.37 | 7.63 | 5.14 | 0.02 | 0.05 | 0.07 | 2.532 | 1.193 | 64.10 | 26.9 |
| 5.4 | 5.41 | 5.01 | 3.58 | -0.17 | 0.16 | 0.34 | 5.61 | 7.06 | 5.41 | 0.06 | 0.30 | 0.26 | 2.479 | 1.215 | 66.53 | 27.0 |
| 5.5 | 5.41 | 5.01 | 3.16 | -0.20 | 0.15 | 0.08 | 6.06 | 7.12 | 5.18 | 0.03 | 0.38 | 0.41 | 2.464 | 1.242 | 69.25 | 27.2 |
| 5.6 | 5.02 | 4.18 | 3.11 | -0.22 | 0.12 | -0.05 | 6.58 | 7.52 | 5.04 | 0.02 | 0.61 | 0.19 | 2.418 | 1.320 | 74.91 | 27.8 |
| 5.7 | 4.31 | 3.42 | 2.95 | -0.28 | -0.22 | 0.12 | 6.64 | 7.07 | 5.04 | -0.01 | 0.62 | 0.08 | 2.318 | 1.348 | 77.86 | 27.6 |
| 5.8 | 3.94 | 3.21 | 2.70 | -0.36 | -0.19 | 0.25 | 6.33 | 6.67 | 5.03 | -0.22 | 0.34 | 0.25 | 2.251 | 1.335 | 78.49 | 27.0 |
| 5.9 | 3.87 | 3.18 | 2.38 | -0.15 | -0.09 | 0.08 | 6.11 | 6.71 | 4.87 | -0.41 | 0.45 | 0.44 | 2.216 | 1.331 | 79.57 | 26.7 |
| 6.0 | 3.95 | 2.55 | 2.20 | 0.11 | -0.16 | -0.14 | 5.98 | 6.90 | 4.51 | -0.41 | 0.44 | 0.35 | 2.166 | 1.338 | 81.37 | 26.6 |
| 6.1 | 4.33 | 1.80 | 2.31 | 0.31 | -0.14 | -0.15 | 6.36 | 6.48 | 4.20 | -0.18 | 0.59 | 0.14 | 2.140 | 1.327 | 82.07 | 26.4 |
| 6.2 | 3.72 | 1.62 | 2.49 | 0.22 | -0.50 | 0.00 | 7.28 | 5.64 | 4.18 | 0.09 | 0.69 | 0.16 | 2.107 | 1.352 | 84.98 | 26.5 |
| 6.3 | 2.81 | 1.98 | 2.53 | 0.02 | -0.77 | -0.06 | 7.03 | 5.38 | 4.29 | 0.15 | 0.28 | 0.21 | 2.064 | 1.349 | 86.16 | 26.2 |
| 6.4 | 2.52 | 1.84 | 2.29 | -0.15 | -0.53 | -0.09 | 6.89 | 5.42 | 4.38 | 0.07 | 0.01 | 0.14 | 2.026 | 1.373 | 89.07 | 26.4 |
| 6.5 | 1.98 | 1.82 | 2.22 | -0.18 | -0.43 | -0.01 | 6.78 | 5.08 | 4.14 | -0.14 | 0.02 | 0.13 | 1.963 | 1.358 | 89.46 | 25.8 |
| 6.6 | 1.60 | 2.06 | 2.29 | 0.05 | -0.43 | -0.06 | 6.19 | 5.19 | 4.19 | -0.26 | -0.11 | 0.20 | 1.941 | 1.336 | 89.37 | 25.5 |
| 6.7 | 1.84 | 1.70 | 2.16 | 0.15 | -0.15 | -0.09 | 5.89 | 5.45 | 4.18 | -0.04 | -0.23 | 0.14 | 1.925 | 1.344 | 91.25 | 25.6 |
| 6.8 | 1.78 | 1.31 | 2.12 | 0.02 | -0.06 | -0.06 | 5.94 | 5.06 | 4.14 | -0.03 | 0.06 | 0.14 | 1.881 | 1.342 | 92.47 | 25.4 |
| 6.9 | 1.70 | 1.43 | 2.08 | 0.08 | -0.22 | -0.11 | 5.89 | 4.79 | 4.15 | -0.06 | -0.02 | 0.19 | 1.868 | 1.323 | 92.54 | 25.0 |
| 7.0 | 1.63 | 1.51 | 1.93 | 0.09 | -0.06 | -0.17 | 5.99 | 4.70 | 4.18 | 0.01 | -0.11 | 0.09 | 1.861 | 1.331 | 94.47 | 25.1 |
| 7.1 | 1.27 | 1.56 | 1.82 | 0.08 | 0.08 | -0.08 | 6.19 | 4.85 | 4.00 | 0.10 | 0.03 | -0.01 | 1.843 | 1.360 | 97.86 | 25.5 |
| 7.2 | 0.72 | 1.35 | 1.92 | -0.13 | 0.01 | 0.07 | 5.92 | 4.84 | 3.95 | 0.13 | 0.20 | 0.06 | 1.790 | 1.369 | 99.93 | 25.7 |
| 7.3 | 0.59 | 1.24 | 1.86 | -0.21 | -0.15 | 0.02 | 5.62 | 4.89 | 4.10 | -0.10 | 0.20 | 0.24 | 1.768 | 1.377 | 101.87 | 26.0 |
| 7.4 | 0.33 | 0.93 | 1.68 | -0.01 | -0.16 | -0.13 | 5.28 | 4.77 | 4.02 | -0.23 | 0.11 | 0.22 | 1.698 | 1.380 | 103.51 | 26.1 |
| 7.5 | 0.52 | 0.90 | 1.68 | 0.08 | -0.17 | -0.13 | 4.87 | 4.58 | 3.95 | -0.11 | 0.12 | 0.17 | 1.676 | 1.332 | 101.24 | 25.1 |
| 7.6 | 0.66 | 0.82 | 1.70 | 0.06 | -0.26 | -0.16 | 4.98 | 4.55 | 4.00 | -0.11 | 0.03 | 0.16 | 1.687 | 1.337 | 102.95 | 25.2 |
| 7.7 | 0.42 | 0.67 | 1.51 | 0.14 | -0.15 | -0.19 | 4.98 | 4.45 | 4.16 | -0.06 | -0.15 | 0.13 | 1.655 | 1.369 | 106.82 | 25.9 |
| 7.8 | 0.36 | 0.56 | 1.26 | 0.06 | 0.03 | -0.22 | 4.72 | 4.31 | 4.07 | 0.02 | -0.12 | 0.09 | 1.605 | 1.360 | 107.52 | 25.7 |
| 7.9 | 0.35 | 0.54 | 1.07 | 0.05 | 0.15 | -0.21 | 4.74 | 4.14 | 3.88 | -0.05 | -0.04 | 0.00 | 1.575 | 1.351 | 108.17 | 25.5 |
| 8.0 | 0.17 | 0.57 | 1.13 | 0.07 | 0.16 | -0.12 | 4.59 | 4.18 | 3.71 | -0.01 | 0.13 | -0.03 | 1.554 | 1.338 | 108.51 | 25.3 |
| 8.1 | 0.19 | 0.31 | 1.07 | 0.02 | 0.07 | -0.11 | 4.41 | 4.19 | 3.69 | -0.04 | 0.14 | 0.01 | 1.525 | 1.342 | 110.19 | 25.4 |
| 8.2 | 0.24 | 0.15 | 1.06 | 0.13 | 0.15 | -0.10 | 4.36 | 3.94 | 3.60 | -0.08 | 0.13 | -0.02 | 1.496 | 1.326 | 110.18 | 25.2 |
| 8.3 | 0.24 | 0.15 | 0.97 | 0.18 | 0.19 | -0.01 | 4.39 | 3.78 | 3.53 | 0.09 | 0.28 | 0.01 | 1.481 | 1.318 | 110.86 | 25.0 |
| 8.4 | 0.10 | 0.04 | 1.03 | 0.01 | 0.12 | -0.02 | 4.56 | 3.74 | 3.46 | 0.15 | 0.40 | 0.10 | 1.472 | 1.332 | 113.37 | 25.3 |
| 8.5 | -0.36 | -0.11 | 0.96 | -0.06 | 0.02 | -0.08 | 4.47 | 3.50 | 3.51 | 0.02 | 0.43 | 0.14 | 1.413 | 1.354 | 116.62 | 26.2 |
| 8.6 | -0.50 | -0.05 | 0.86 | 0.00 | -0.02 | -0.19 | 4.05 | 3.26 | 3.43 | -0.02 | 0.49 | 0.16 | 1.357 | 1.318 | 114.92 | 25.6 |
| 8.7 | -0.42 | -0.05 | 0.81 | 0.05 | -0.14 | -0.27 | 3.83 | 3.22 | 3.38 | -0.02 | 0.53 | 0.02 | 1.340 | 1.298 | 114.41 | 25.2 |
| 8.8 | -0.39 | -0.21 | 0.70 | 0.04 | -0.23 | -0.17 | 3.74 | 3.00 | 3.24 | 0.03 | 0.52 | -0.07 | 1.296 | 1.283 | 114.45 | 25.1 |
| 8.9 | -0.43 | -0.08 | 0.79 | 0.03 | -0.35 | -0.10 | 3.68 | 2.69 | 3.10 | 0.01 | 0.50 | -0.03 | 1.274 | 1.238 | 111.68 | 24.1 |
| 9.0 | -0.54 | 0.08 | 0.82 | 0.06 | -0.43 | -0.12 | 3.59 | 2.62 | 3.17 | 0.05 | 0.43 | -0.01 | 1.275 | 1.226 | 111.81 | 23.8 |
| 9.1 | -0.64 | 0.10 | 0.65 | 0.02 | -0.48 | -0.11 | 3.35 | 2.54 | 3.18 | 0.09 | 0.37 | -0.03 | 1.237 | 1.222 | 112.74 | 24.1 |
| 9.2 | -0.55 | 0.21 | 0.51 | -0.06 | -0.52 | -0.09 | 3.17 | 2.39 | 2.95 | 0.11 | 0.28 | -0.03 | 1.203 | 1.179 | 109.96 | 23.1 |
| 9.3 | -0.56 | 0.34 | 0.65 | -0.14 | -0.52 | -0.07 | 3.09 | 2.37 | 2.70 | 0.02 | 0.23 | -0.01 | 1.197 | 1.136 | 107.10 | 22.0 |
| 9.4 | -0.56 | 0.39 | 0.83 | -0.07 | -0.56 | -0.10 | 2.96 | 2.36 | 2.74 | -0.10 | 0.15 | 0.03 | 1.207 | 1.113 | 106.03 | 21.7 |
| 9.5 | -0.54 | 0.42 | 0.78 | 0.03 | -0.50 | -0.13 | 2.79 | 2.31 | 2.77 | -0.06 | 0.08 | -0.02 | 1.194 | 1.099 | 105.79 | 21.5 |
| 9.6 | -0.44 | 0.50 | 0.81 | 0.01 | -0.50 | -0.08 | 2.68 | 2.25 | 2.68 | -0.01 | 0.09 | -0.02 | 1.193 | 1.064 | 103.53 | 20.5 |
| 9.7 | -0.36 | 0.58 | 0.89 | -0.02 | -0.51 | -0.09 | 2.67 | 2.24 | 2.65 | -0.03 | 0.06 | 0.00 | 1.207 | 1.043 | 102.58 | 19.9 |
| 9.8 | -0.42 | 0.67 | 0.98 | 0.01 | -0.54 | -0.12 | 2.64 | 2.25 | 2.66 | -0.06 | 0.04 | 0.00 | 1.217 | 1.034 | 102.67 | 19.8 |
| 9.9 | -0.39 | 0.73 | 1.02 | 0.03 | -0.58 | -0.12 | 2.54 | 2.31 | 2.79 | -0.05 | -0.02 | -0.02 | 1.232 | 1.033 | 103.63 | 20.0 |
| 10.0 | -0.42 | 0.69 | 0.93 | 0.07 | -0.60 | -0.14 | 2.48 | 2.35 | 2.81 | -0.04 | -0.12 | -0.03 | 1.221 | 1.044 | 105.83 | 20.6 |
| 10.1 | -0.40 | 0.69 | 0.96 | 0.07 | -0.52 | -0.12 | 2.35 | 2.28 | 2.80 | 0.02 | -0.21 | -0.09 | 1.211 | 1.023 | 104.77 | 20.1 |
| 10.2 | -0.35 | 0.80 | 0.94 | 0.03 | -0.47 | -0.04 | 2.27 | 2.30 | 2.86 | 0.01 | -0.19 | -0.08 | 1.221 | 1.013 | 104.77 | 19.7 |
| 10.3 | -0.30 | 0.81 | 0.96 | 0.07 | -0.52 | -0.04 | 2.18 | 2.39 | 2.87 | 0.02 | -0.24 | -0.01 | 1.228 | 1.009 | 105.38 | 19.8 |
| 10.4 | -0.19 | 0.80 | 0.99 | 0.00 | -0.47 | -0.09 | 2.11 | 2.40 | 3.04 | 0.10 | -0.36 | 0.01 | 1.247 | 1.010 | 106.49 | 19.5 |
| 10.5 | -0.10 | 0.84 | 0.76 | -0.07 | -0.38 | -0.13 | 2.19 | 2.49 | 3.21 | 0.01 | -0.42 | -0.01 | 1.261 | 1.043 | 111.01 | 19.9 |
| 10.6 | -0.17 | 0.74 | 0.49 | -0.01 | -0.26 | -0.13 | 2.22 | 2.61 | 3.09 | -0.06 | -0.43 | -0.05 | 1.229 | 1.075 | 115.46 | 20.7 |
| 10.7 | -0.20 | 0.63 | 0.54 | 0.06 | -0.19 | -0.13 | 2.16 | 2.63 | 2.95 | -0.01 | -0.38 | -0.08 | 1.209 | 1.067 | 115.67 | 20.5 |
| 10.8 | -0.21 | 0.47 | 0.50 | 0.00 | -0.16 | -0.08 | 2.14 | 2.65 | 3.03 | 0.03 | -0.35 | -0.11 | 1.199 | 1.088 | 119.05 | 21.1 |
| 10.9 | -0.28 | 0.32 | 0.39 | 0.01 | -0.14 | -0.04 | 2.11 | 2.49 | 3.09 | -0.03 | -0.34 | -0.06 | 1.164 | 1.100 | 121.52 | 21.7 |
| 11.0 | -0.34 | 0.38 | 0.13 | 0.07 | -0.10 | -0.09 | 1.97 | 2.34 | 3.04 | 0.02 | -0.33 | -0.01 | 1.119 | 1.095 | 122.04 | 22.0 |
| 11.1 | -0.28 | 0.39 | 0.06 | -0.01 | -0.05 | -0.18 | 1.83 | 2.36 | 2.85 | 0.09 | -0.32 | -0.08 | 1.096 | 1.069 | 120.32 | 21.5 |
| 11.2 | -0.21 | 0.32 | 0.02 | -0.08 | -0.01 | -0.09 | 1.80 | 2.27 | 2.76 | 0.01 | -0.26 | -0.16 | 1.077 | 1.057 | 120.01 | 21.1 |
| 11.3 | -0.24 | 0.37 | -0.01 | -0.02 | -0.04 | -0.05 | 1.72 | 2.17 | 2.67 | -0.05 | -0.20 | -0.10 | 1.056 | 1.037 | 118.76 | 20.9 |
| 11.4 | -0.15 | 0.44 | -0.09 | 0.00 | -0.06 | -0.10 | 1.61 | 2.13 | 2.62 | -0.03 | -0.20 | -0.11 | 1.046 | 1.013 | 117.03 | 20.2 |
| 11.5 | -0.05 | 0.50 | -0.17 | 0.01 | -0.08 | -0.08 | 1.59 | 2.17 | 2.47 | -0.04 | -0.20 | -0.17 | 1.043 | 0.996 | 116.10 | 19.7 |
| 11.6 | 0.02 | 0.46 | -0.14 | 0.04 | -0.06 | -0.02 | 1.59 | 2.21 | 2.33 | -0.04 | -0.22 | -0.17 | 1.039 | 0.983 | 115.60 | 19.2 |
| 11.7 | 0.05 | 0.44 | -0.09 | 0.07 | -0.04 | 0.01 | 1.62 | 2.18 | 2.24 | 0.00 | -0.21 | -0.15 | 1.039 | 0.971 | 115.14 | 18.8 |
| 11.8 | 0.04 | 0.43 | -0.07 | 0.03 | -0.05 | 0.03 | 1.60 | 2.16 | 2.25 | 0.04 | -0.18 | -0.11 | 1.036 | 0.968 | 115.83 | 18.7 |
| 11.9 | 0.11 | 0.48 | -0.17 | 0.01 | -0.05 | -0.01 | 1.57 | 2.15 | 2.17 | 0.03 | -0.20 | -0.09 | 1.027 | 0.956 | 115.28 | 18.5 |
| 12.0 | 0.14 | 0.51 | -0.12 | 0.00 | -0.04 | -0.01 | 1.64 | 2.23 | 2.02 | 0.00 | -0.18 | -0.12 | 1.037 | 0.948 | 115.26 | 18.2 |
| 12.1 | 0.06 | 0.43 | -0.05 | 0.04 | -0.07 | 0.02 | 1.66 | 2.35 | 1.99 | 0.01 | -0.17 | -0.15 | 1.037 | 0.963 | 118.13 | 18.7 |
| 12.2 | 0.04 | 0.25 | -0.04 | 0.02 | -0.09 | 0.08 | 1.60 | 2.36 | 1.96 | 0.06 | -0.20 | -0.11 | 1.014 | 0.972 | 120.24 | 19.2 |
| 12.3 | 0.04 | 0.13 | -0.03 | -0.03 | -0.06 | 0.06 | 1.56 | 2.25 | 1.94 | 0.05 | -0.25 | -0.05 | 0.991 | 0.967 | 120.55 | 19.3 |
| 12.4 | 0.04 | 0.08 | -0.04 | -0.05 | -0.02 | 0.02 | 1.50 | 2.14 | 1.92 | 0.00 | -0.25 | -0.05 | 0.969 | 0.957 | 120.23 | 19.2 |
| 12.5 | 0.08 | 0.07 | -0.07 | -0.02 | 0.00 | 0.00 | 1.47 | 2.06 | 1.88 | -0.03 | -0.26 | -0.09 | 0.957 | 0.941 | 119.23 | 18.9 |
| 12.6 | 0.09 | 0.04 | -0.10 | 0.01 | 0.05 | 0.05 | 1.47 | 2.01 | 1.80 | 0.00 | -0.26 | -0.09 | 0.941 | 0.935 | 119.39 | 18.8 |
| 12.7 | 0.07 | 0.03 | -0.07 | -0.03 | 0.09 | 0.04 | 1.44 | 1.92 | 1.72 | 0.02 | -0.23 | -0.07 | 0.923 | 0.917 | 118.06 | 18.6 |
| 12.8 | 0.06 | 0.02 | -0.05 | -0.03 | 0.10 | 0.04 | 1.39 | 1.84 | 1.67 | -0.03 | -0.17 | -0.09 | 0.906 | 0.901 | 116.89 | 18.4 |
| 13.0 | 0.17 | 0.10 | 0.05 | -0.02 | 0.09 | 0.07 | 1.27 | 1.72 | 1.59 | -0.01 | -0.16 | -0.08 | 0.904 | 0.844 | 111.20 | 16.5 |
| 13.5 | 0.25 | 0.20 | 0.06 | 0.00 | 0.07 | 0.06 | 1.29 | 1.57 | 1.40 | -0.02 | -0.10 | -0.04 | 0.894 | 0.794 | 108.66 | 15.2 |
| 14.0 | 0.27 | 0.27 | 0.24 | 0.01 | 0.06 | 0.04 | 1.23 | 1.65 | 1.36 | -0.02 | -0.08 | 0.01 | 0.921 | 0.766 | 108.76 | 13.9 |
| 14.5 | 0.35 | 0.18 | 0.22 | 0.04 | 0.10 | 0.09 | 1.19 | 1.47 | 1.31 | -0.04 | -0.05 | -0.04 | 0.893 | 0.742 | 109.03 | 13.6 |
| 15.0 | 0.38 | 0.19 | 0.29 | 0.05 | 0.07 | 0.08 | 1.08 | 1.39 | 1.28 | -0.02 | -0.02 | 0.01 | 0.885 | 0.704 | 107.10 | 12.6 |
| 15.5 | 0.42 | 0.17 | 0.24 | 0.02 | 0.04 | 0.05 | 1.09 | 1.29 | 1.18 | 0.04 | 0.00 | 0.01 | 0.865 | 0.687 | 107.94 | 12.5 |
| 16.0 | 0.46 | 0.08 | 0.22 | 0.02 | 0.03 | 0.03 | 0.99 | 1.06 | 1.08 | 0.02 | -0.01 | 0.00 | 0.815 | 0.640 | 103.75 | 12.2 |
| 16.5 | 0.52 | 0.27 | 0.33 | 0.05 | 0.04 | 0.05 | 0.93 | 0.93 | 0.98 | 0.00 | -0.06 | 0.06 | 0.834 | 0.567 | 94.78 | 9.7 |
| 17.0 | 0.79 | 0.44 | 0.59 | 0.04 | 0.04 | 0.02 | 0.92 | 0.89 | 0.93 | 0.02 | 0.00 | 0.05 | 0.923 | 0.495 | 85.35 | 6.6 |
| 17.5 | 0.89 | 0.45 | 0.48 | 0.02 | 0.04 | -0.04 | 1.32 | 1.05 | 1.08 | 0.06 | -0.03 | 0.06 | 0.977 | 0.589 | 104.42 | 8.5 |
| 18.0 | 0.46 | 0.47 | 0.45 | -0.01 | 0.04 | -0.08 | 1.43 | 1.03 | 1.12 | 0.08 | -0.06 | 0.03 | 0.933 | 0.640 | 116.78 | 10.0 |
| 18.5 | 0.30 | 0.44 | 0.40 | -0.09 | 0.01 | 0.01 | 1.30 | 1.02 | 0.94 | 0.02 | 0.05 | 0.09 | 0.875 | 0.620 | 116.32 | 10.3 |
| 19.0 | 0.22 | 0.42 | 0.43 | -0.05 | 0.00 | -0.08 | 1.24 | 0.96 | 1.04 | 0.00 | 0.01 | 0.07 | 0.867 | 0.625 | 120.36 | 10.6 |
| 19.5 | 0.07 | 0.48 | 0.45 | -0.07 | -0.06 | -0.06 | 1.09 | 1.05 | 1.11 | -0.03 | 0.03 | 0.01 | 0.858 | 0.632 | 124.97 | 11.4 |
| 20.0 | 0.09 | 0.35 | 0.36 | 0.00 | -0.08 | -0.01 | 0.89 | 1.18 | 0.98 | -0.04 | -0.08 | 0.00 | 0.811 | 0.626 | 126.85 | 12.2 |
| 20.5 | 0.15 | 0.16 | 0.33 | 0.06 | -0.02 | -0.13 | 0.83 | 1.15 | 1.06 | -0.01 | -0.12 | -0.01 | 0.789 | 0.640 | 133.03 | 13.0 |
| 21.0 | 0.16 | 0.01 | 0.10 | -0.01 | 0.08 | -0.01 | 0.71 | 0.90 | 0.94 | 0.02 | -0.06 | -0.07 | 0.686 | 0.618 | 131.59 | 14.9 |
| 21.5 | 0.21 | 0.08 | 0.12 | -0.01 | 0.05 | -0.01 | 0.68 | 0.73 | 0.81 | -0.01 | 0.00 | -0.04 | 0.668 | 0.555 | 120.88 | 13.6 |
| 22.0 | 0.24 | 0.12 | 0.20 | 0.01 | 0.02 | 0.00 | 0.68 | 0.66 | 0.70 | -0.01 | 0.01 | -0.04 | 0.668 | 0.508 | 113.28 | 12.2 |
| 22.5 | 0.20 | 0.11 | 0.13 | -0.02 | 0.01 | 0.02 | 0.60 | 0.61 | 0.68 | -0.01 | -0.01 | -0.05 | 0.630 | 0.498 | 113.66 | 13.3 |

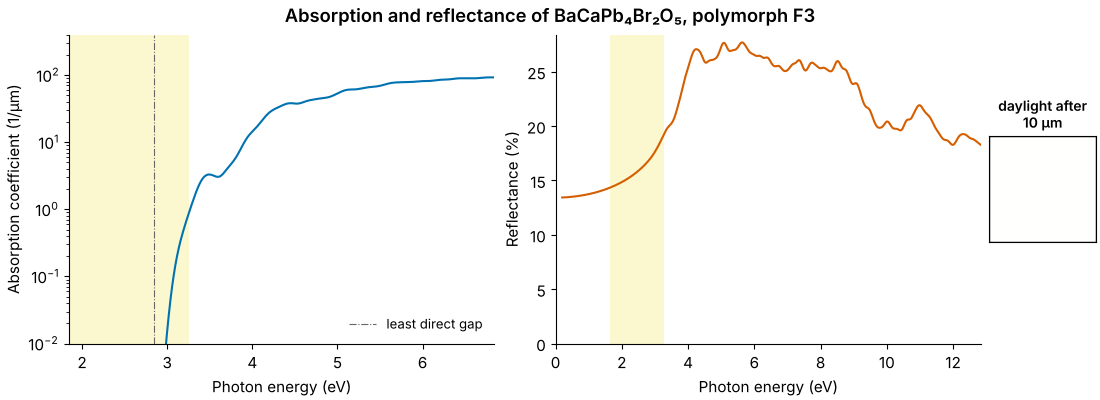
The absorption coefficient of the mean permittivity (left), and the reflectance face on as a mean over polarisations, smoothed by 0.05 eV (middle), moved up by 0.47 eV to HSE06's gap. Yellow marks the visible range. The square is the colour of daylight after 10 µm of the crystal, with no loss to reflection.

Daylight that has passed 10 µm of the crystal has the CIELAB coordinates L* 100, a* 0, b* 1, which is colourless. With no shift it has L* 99, a* -25, b* 86, which is yellow. Daylight and the eye are the CIE's standards, D65 and the observer of 1931. Excitons, which are left out, absorb below the gap, and so could colour it.

These are the most prominent peaks of the mean ε₂ between bands below 13 eV, after smoothing by 0.1 eV. The shares are those of the transitions within 0.25 eV of each, by the shells on which they start and end.

| Energy (eV) | ε₂ | Largest shares |
| --- | --- | --- |
| 5.62 | 6.25 | O p → Pb p 28%, O p → O p 12% and Br p → Pb p 11% |

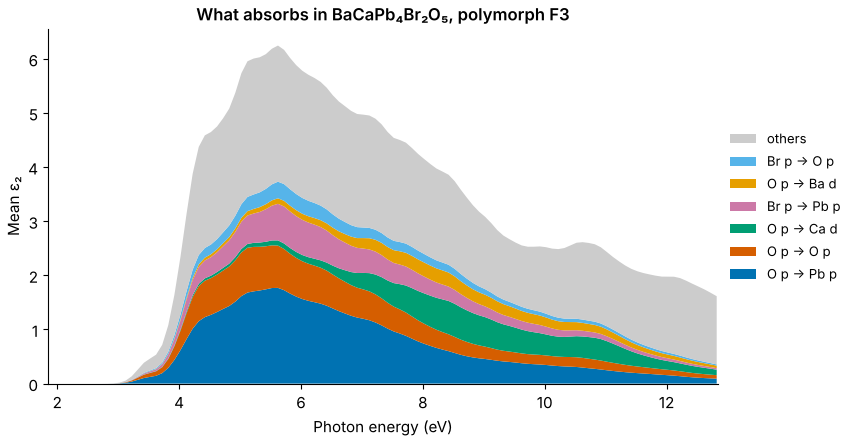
The mean ε₂, moved up by 0.47 eV to HSE06's gap, smoothed by 0.1 eV and split by the shells on which its transitions start and end. The shares are those at the coarser mesh's points, by the states' weights in the atoms' spheres.

#### Energy loss and films

A fast electron loses energy in proportion to −Im(1/ε), which peaks at a plasmon, where ε₁ passes through zero. A peak at which ε₁ stays far from zero comes from transitions between bands, and the main plasmon can lie above the range shown. Local fields, which are left out, move such peaks, and transitions above 30 eV count here only by their static part. The curve is highest near the end of its range, and isn't reliable there, since local fields can damp such a rise strongly and the calculated bands are running out.

A free-standing film of thickness d passes the share |(1 − r²) e^(iδ) / (1 − r² e^(2iδ))|² of the light, with r = (√ε − 1)/(√ε + 1) and δ = 2π √ε d/λ. The table gives it in %, for the mean permittivity.

| Wavelength (nm) | 50 nm | 200 nm | 1000 nm |
| --- | --- | --- | --- |
| 193 | 0.9 | 0.0 | 0.0 |
| 248 | 4.3 | 0.0 | 0.0 |
| 355 | 52.5 | 40.9 | 2.4 |
| 405 | 51.3 | 48.7 | 66.4 |
| 486 | 52.5 | 94.9 | 55.4 |
| 589 | 57.8 | 54.9 | 64.5 |
| 656 | 61.6 | 59.7 | 83.7 |
| 1064 | 78.7 | 82.6 | 92.0 |
| 1550 | 88.3 | 58.6 | 79.9 |
| 2500 | 95.1 | 63.9 | 71.1 |

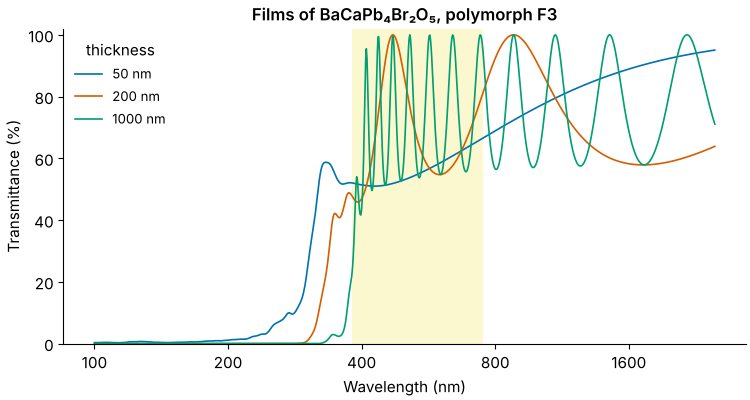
The transmittance of free-standing films of fine grains, with their interference fringes, moved up by 0.47 eV to HSE06's gap. Yellow marks the visible range.

#### Refractive index

Under the gap the principal indices are the roots of the tensor's eigenvalues, and the birefringence is the greatest less the least. The lattice's part, which lowers the index in the infrared, is left out.

| Wavelength (nm) | Least | Middle | Greatest | Mean | Birefringence |
| --- | --- | --- | --- | --- | --- |
| 486 | 2.286 | 2.320 | 2.399 | 2.335 | 0.113 |
| 589 | 2.225 | 2.251 | 2.323 | 2.267 | 0.098 |
| 656 | 2.203 | 2.227 | 2.297 | 2.242 | 0.093 |
| 1064 | 2.152 | 2.171 | 2.236 | 2.186 | 0.085 |
| 1550 | 2.137 | 2.155 | 2.219 | 2.170 | 0.082 |
| 2500 | 2.129 | 2.147 | 2.210 | 2.162 | 0.081 |
| 5000 | 2.125 | 2.143 | 2.206 | 2.158 | 0.081 |

The Abbe number is (n₅₈₉ − 1)/(n₄₈₆ − n₆₅₆) = 1.2666/0.09281 = 14. Infrared phonons and excitons, which are missing, would both lower it.

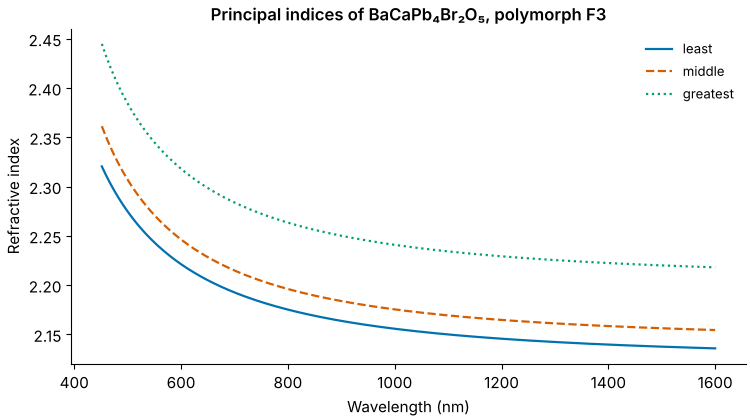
The three principal refractive indices where the crystal doesn't absorb by direct transitions, moved up by 0.47 eV to HSE06's gap. The lattice's part is left out.

Up to 2.13 eV the mean permittivity fits Sellmeier's form n² = 2.3652 + 2.2866 λ²/(λ² − 0.06093), with λ in µm, and misses by 1.1e-04 as a root mean square. From it come the group index, n − λ dn/dλ, and the dispersion of the group velocity, λ³/(2πc²) d²n/dλ². The lattice's part, which turns the dispersion negative in the infrared, is left out.

| Wavelength (nm) | Index | Group index | Dispersion (fs²/mm) |
| --- | --- | --- | --- |
| 589 | 2.267 | 2.528 | 1016 |
| 656 | 2.243 | 2.438 | 813 |
| 1064 | 2.187 | 2.250 | 379 |
| 1550 | 2.171 | 2.199 | 239 |
| 2500 | 2.162 | 2.173 | 141 |

#### Excitons

The band structure's run gave the edges' curvatures along x, y and z, as inverse masses in units of the free electron's: 1.228, 0.178, 0.766 for holes and 1.533, 1.879, 1.617 for electrons. Their means are 0.724 and 1.676, so the reduced mass is μ = 1/(0.724 + 1.676) = 0.417. With the electronic permittivity ε = 4.65, the hydrogen model binds an exciton by 13.606 eV × μ/ε² = 262 meV, at a radius of 0.529 Å × ε/μ = 5.9 Å. That radius is under 8 Å, the least at which the model is trusted here, so the number only says that the exciton is tightly bound.

#### As a solar absorber

A film of thickness d with a mirror behind it absorbs the share 1 − exp(−2αd) of each energy in the standard spectrum AM1.5G (ASTM G173, 1000 W/m²), which gives its short-circuit current J. Its dark current is taken as the emission of a perfect absorber with its gap of 2.8451 eV, without spin–orbit coupling, at 300 K: J₀ = 2πq (kT)³ (x² + 2x + 2) exp(−x)/(h³c²) = 5.40e-42 mA/cm², with q the electron's charge and x the gap over kT. So a weak edge lowers the current, and isn't allowed to raise the open-circuit voltage, V = kT ln(J/J₀ + 1)/q. The efficiency is the greatest power on the diode's curve, J × V × the fill factor, over the sunlight's. All the sunlight above the gap would give 2.8 mA/cm² and 6.5%, which is Shockley and Queisser's limit. Defects, reflection and transport are left out.

| Thickness (nm) | J (mA/cm²) | Share of the light above the gap (%) | V (V) | Fill factor | Efficiency (%) |
| --- | --- | --- | --- | --- | --- |
| 50 | 0.27 | 10 | 2.423 | 0.941 | 0.6 |
| 100 | 0.46 | 17 | 2.436 | 0.942 | 1.1 |
| 200 | 0.70 | 25 | 2.447 | 0.942 | 1.6 |
| 500 | 1.02 | 37 | 2.457 | 0.942 | 2.4 |
| 1000 | 1.21 | 44 | 2.461 | 0.942 | 2.8 |
| 2000 | 1.38 | 50 | 2.465 | 0.942 | 3.2 |
| 5000 | 1.58 | 57 | 2.468 | 0.942 | 3.7 |

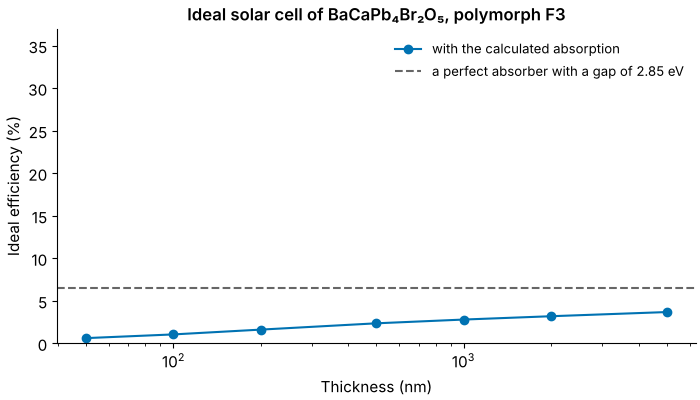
An ideal solar cell's efficiency against the film's thickness, with two passes of the light and a perfect absorber's dark current.

#### Error bars

Each value was found again from the coarser mesh's spectrum, and with the gap raised by its own error bar. Its error bar is the root of the sum of the two changes' squares. That covers the sampling of the Brillouin zone alone. The last column has each value with r²SCAN+rVV10's own gap, and so shows how much it hangs on the functional. Neither covers excitons, local fields or the lattice's motion.

|  | Finer mesh | Coarser mesh | Gap raised by its error bar | ± | With no shift |
| --- | --- | --- | --- | --- | --- |
| Mean electronic permittivity after the shift | 4.652 | 4.656 | 4.649 | 0.005 | 4.926 |
| Least principal permittivity | 4.510 | 4.444 | 4.507 | 0.066 | 4.769 |
| Greatest principal permittivity | 4.858 | 4.850 | 4.855 | 0.009 | 5.154 |
| Mean index at 589 nm | 2.2666 | 2.2681 | 2.2655 | 0.0018 | 2.3698 |
| Birefringence at 589 nm without local fields | 0.0977 | 0.1067 | 0.0976 | 0.0090 | 0.1162 |
| Abbe number | 13.6 | 13.6 | 13.7 | 0.0 | – |
| Energy at which absorption first reaches 1 per µm (eV) | 3.268 | 3.428 | 3.274 | 0.160 | 2.815 |
| Absorption 0.5 eV above the least direct gap (1/µm) | 1.89 | 0.88 | 1.89 | 1.01 | 1.61 |
| Absorption 1 eV above the least direct gap (1/µm) | 7.18 | 8.05 | 7.19 | 0.87 | 6.25 |
| Ideal solar efficiency of a 500 nm film (%) | 2.36 | 1.69 | 2.33 | 0.67 | 6.42 |
| Ideal solar efficiency of a 2 µm film (%) | 3.19 | 2.29 | 3.15 | 0.90 | 8.62 |
| Solar limit of a perfect absorber with the same gap (%) | 6.48 | 6.48 | 6.41 | 0.07 | 15.01 |
| Reflectance at 589 nm (%) | 15.03 | 15.05 | 15.02 | 0.03 | 16.52 |

The error bar of HSE06's gaps is the 0.0054 eV between its two meshes, and covers the mesh alone.

#### Limits

The shift rests on HSE06. Another hybrid can give another gap, which the error bars don't cover.

The exciton's radius is too small for the hydrogen model, so its binding is only a rough size.

Local fields differ between the axes, so they can change the birefringence by far more than its error bar here. A self-consistent response to a field includes them, and this spectrum doesn't.

Gaussians at a few k-points give the absorption just above the edge as separate bumps, and what they spill under the least direct gap is cut from ε₂ but kept in ε₁. So the onset and any thin film's efficiency are rough.

```

mean index at 589 nm: 2.296, not 2.267 (1% more)
local fields are still left out, and the other values, tables and pictures keep the first bands
wall time: 1912 s on 16 CPU cores (AMD EPYC)
```

Further known sources of error: the limited number of empty bands.

## Carrier masses of BaCaPb4Br2O5 (F3)

The bands are VASP's, in r²SCAN, with a Hubbard U where the polymorph has one.

The values are those of state F3-1, which stands for the polymorph.

### The bands

The cell, in Å, is the one relaxed in r²SCAN+rVV10, with 52 atoms. Tensors below are in its Cartesian frame, directions in square brackets are the nearest short multiples of its vectors, within 8°, and k-points are fractions of its reciprocal vectors.

```
    6.9198    -0.0136     0.0263
   -0.1028    12.2398    -0.0236
   -0.2776    -0.4314    13.9527
```

The density was found in r²SCAN without spin–orbit coupling, in VASP, with plane waves to 500 eV on a 4×2×2 mesh. rVV10, which serves the forces, is left out.

VASP printed these iterations, with the energy, its change and the residuals:

```
       N       E                     dE             d eps       ncg     rms          rms(c)
DAV:   1    -0.137604765348E+04   -0.13760E+04   -0.10542E+01  9792   0.164E+01    0.292E+00
DAV:   2    -0.137599722285E+04    0.50431E-01   -0.11895E+00 12072   0.576E+00    0.147E+00
DAV:   3    -0.137599115840E+04    0.60645E-02   -0.33524E-01 12544   0.235E+00    0.113E+00
DAV:   4    -0.137598626037E+04    0.48980E-02   -0.57456E-02 12296   0.146E+00    0.609E-01
DAV:   5    -0.137598890535E+04   -0.26450E-02   -0.35975E-02 12584   0.722E-01    0.310E-01
DAV:   6    -0.137598775598E+04    0.11494E-02   -0.34440E-03 11544   0.351E-01    0.209E-01
DAV:   7    -0.137598720840E+04    0.54758E-03   -0.88129E-03  9448   0.347E-01    0.999E-02
DAV:   8    -0.137598716443E+04    0.43967E-04   -0.15911E-03  9032   0.192E-01    0.483E-02
DAV:   9    -0.137598716058E+04    0.38586E-05   -0.41594E-04  6808   0.768E-02    0.189E-02
DAV:  10    -0.137598715705E+04    0.35298E-05   -0.64448E-05  4800   0.708E-02
   1 F= -.13759872E+04 E0= -.13759872E+04  d E =-.143961E-36
```

Transport needs the bands' slopes within a few kT of each edge, which a uniform mesh smooths over where a valley is narrow. So the levels were found on a 6×4×4 mesh, and its spacing was then halved, up to three times, wherever a band bends sharply near an edge. That gave 117 distinct k-points, 52 of them on the uniform mesh. 17 valence and 11 conduction bands come within 1.2 eV of the edges, and BoltzTraP2 fitted each by a Fourier series that reaches 103 Å in real space. The density, the levels and the fit took 19227 s on 16 CPUs (AMD EPYC).

These are the levels in eV that VASP returned at those k-points, beginning with the nearest to either edge. V1 is the highest valence level and C1 the lowest conduction level.

| k | V3 | V2 | V1 | C1 | C2 | C3 |
| --- | --- | --- | --- | --- | --- | --- |
| (0, 0, 0) | 1.8112 | 2.0441 | 2.2051 | 4.6235 | 4.8477 | 4.9683 |
| (0, 0.125, 0) | 1.8121 | 2.0579 | 2.2024 | 4.6506 | 4.8728 | 4.9830 |
| (0, 0, 0.125) | 1.8374 | 2.0431 | 2.1959 | 4.6422 | 4.8490 | 4.9502 |
| (0, 0.125, −0.125) | 1.8385 | 2.0531 | 2.1939 | 4.6650 | 4.8697 | 4.9683 |
| (0, 0.25, 0) | 1.8123 | 2.0897 | 2.1938 | 4.7131 | 4.9048 | 5.0710 |
| (0, 0.125, 0.125) | 1.8367 | 2.0587 | 2.1926 | 4.6691 | 4.8771 | 4.9680 |
| (0, 0.25, −0.125) | 1.8383 | 2.0820 | 2.1862 | 4.7231 | 4.8916 | 5.0658 |
| (0, 0.25, 0.125) | 1.8355 | 2.0895 | 2.1835 | 4.7260 | 4.9079 | 5.0676 |
| (0.083, 0.125, −0.125) | 1.7923 | 2.0433 | 2.1806 | 4.6802 | 4.8616 | 4.9909 |
| (0.083, 0.125, 0) | 1.7909 | 2.0321 | 2.1792 | 4.6774 | 4.8728 | 5.0005 |
| (0.083, 0, −0.125) | 1.7894 | 2.0359 | 2.1791 | 4.6608 | 4.8548 | 4.9543 |
| (0.083, 0, 0) | 1.7899 | 2.0204 | 2.1785 | 4.6550 | 4.8548 | 4.9734 |
| (0, 0.375, 0) | 1.8111 | 2.1245 | 2.1784 | 4.7826 | 4.8945 | 5.2590 |
| (0.083, 0.25, −0.125) | 1.7929 | 2.0676 | 2.1760 | 4.7286 | 4.8787 | 5.0978 |
| (0.083, 0.25, 0) | 1.7940 | 2.0603 | 2.1731 | 4.7277 | 4.9078 | 5.0909 |
| (0.083, −0.125, −0.125) | 1.7871 | 2.0519 | 2.1725 | 4.6849 | 4.8748 | 4.9751 |
| (0.083, −0.125, 0) | 1.7970 | 2.0349 | 2.1722 | 4.6786 | 4.8826 | 4.9816 |
| (0, 0.375, −0.125) | 1.8359 | 2.1152 | 2.1719 | 4.7909 | 4.8823 | 5.2426 |
| (0, 0, 0.25) | 1.8945 | 2.0385 | 2.1689 | 4.6953 | 4.8662 | 4.9194 |
| (0, 0.375, 0.125) | 1.8339 | 2.1221 | 2.1679 | 4.7881 | 4.8979 | 5.2630 |
| (0, 0.125, −0.25) | 1.8939 | 2.0436 | 2.1676 | 4.7120 | 4.8724 | 4.9507 |
| (0, 0.125, 0.25) | 1.8934 | 2.0537 | 2.1652 | 4.7174 | 4.8899 | 4.9526 |
| (0.083, 0.375, −0.125) | 1.7902 | 2.0966 | 2.1640 | 4.7842 | 4.8765 | 5.2701 |
| (0.083, 0.125, −0.25) | 1.8390 | 2.0474 | 2.1625 | 4.7157 | 4.8499 | 4.9949 |
| (0.083, −0.25, −0.125) | 1.7854 | 2.0827 | 2.1613 | 4.7377 | 4.8831 | 5.0887 |
| (0, 0.25, −0.25) | 1.8907 | 2.0660 | 2.1611 | 4.7592 | 4.8803 | 5.0619 |
| (0.083, −0.25, 0) | 1.8009 | 2.0675 | 2.1607 | 4.7350 | 4.9000 | 5.0779 |
| (0.083, 0, −0.25) | 1.8363 | 2.0445 | 2.1604 | 4.7017 | 4.8501 | 4.9521 |
| (0.083, 0.25, −0.25) | 1.8371 | 2.0653 | 2.1594 | 4.7551 | 4.8597 | 5.1082 |
| (0.083, 0, 0.125) | 1.8360 | 2.0029 | 2.1591 | 4.6833 | 4.8565 | 4.9732 |
| (0.083, 0.125, 0.125) | 1.8369 | 2.0175 | 2.1589 | 4.7035 | 4.8857 | 4.9973 |
| (0.083, 0.375, 0) | 1.7963 | 2.0920 | 2.1588 | 4.7844 | 4.9046 | 5.2717 |
| (0, 0.5, 0) | 1.8102 | 2.1515 | 2.1586 | 4.8306 | 4.8667 | 5.3585 |
| (0, 0.25, 0.25) | 1.8912 | 2.0800 | 2.1562 | 4.7622 | 4.9052 | 5.0825 |
| (0.083, −0.125, −0.25) | 1.8307 | 2.0599 | 2.1540 | 4.7231 | 4.8605 | 4.9906 |
| (0.083, −0.125, 0.125) | 1.8478 | 2.0128 | 2.1536 | 4.7033 | 4.8870 | 4.9758 |
| (0, 0.5, 0.125) | 1.8337 | 2.1437 | 2.1516 | 4.8356 | 4.8639 | 5.3479 |
| (0.083, 0.25, 0.125) | 1.8409 | 2.0459 | 2.1516 | 4.7466 | 4.9359 | 5.0834 |
| (0, 0.375, −0.25) | 1.8865 | 2.0943 | 2.1489 | 4.8176 | 4.8760 | 5.2060 |
| (0.083, −0.375, −0.125) | 1.7846 | 2.1153 | 2.1452 | 4.7967 | 4.8694 | 5.2755 |
| (0.083, 0.5, −0.125) | 1.7864 | 2.1227 | 2.1441 | 4.8318 | 4.8501 | 5.3781 |
| (0.083, −0.375, 0) | 1.8006 | 2.1038 | 2.1438 | 4.8003 | 4.8827 | 5.2642 |
| (0.083, −0.25, −0.25) | 1.8240 | 2.0857 | 2.1437 | 4.7667 | 4.8665 | 5.1188 |
| (0.083, −0.25, 0.125) | 1.8524 | 2.0432 | 2.1427 | 4.7550 | 4.9074 | 5.0667 |
| (0, 0.375, 0.25) | 1.8881 | 2.1073 | 2.1414 | 4.8120 | 4.9006 | 5.2306 |
| (0.083, 0.375, 0.125) | 1.8444 | 2.0766 | 2.1360 | 4.7972 | 4.9310 | 5.2672 |
| (0.083, 0.5, 0) | 1.7985 | 2.1203 | 2.1358 | 4.8328 | 4.8704 | 5.3755 |
| (0, 0.5, 0.25) | 1.8856 | 2.1205 | 2.1309 | 4.8528 | 4.8703 | 5.2668 |
| (0.083, −0.375, −0.25) | 1.8184 | 2.1121 | 2.1296 | 4.8133 | 4.8626 | 5.2796 |
| (0, 0, 0.375) | 1.9580 | 2.0287 | 2.1289 | 4.7781 | 4.8763 | 4.9469 |
| (0, 0.125, −0.375) | 1.9563 | 2.0298 | 2.1280 | 4.7900 | 4.8755 | 4.9762 |
| (0.083, 0.125, −0.375) | 1.9035 | 2.0400 | 2.1263 | 4.7851 | 4.8571 | 5.0247 |
| (0, 0.125, 0.375) | 1.9564 | 2.0410 | 2.1252 | 4.7934 | 4.8879 | 5.0040 |
| (0.083, 0.25, −0.375) | 1.9007 | 2.0512 | 2.1244 | 4.8121 | 4.8707 | 5.1117 |
| (0.083, 0, −0.375) | 1.9007 | 2.0404 | 2.1243 | 4.7770 | 4.8540 | 4.9920 |
| (0.083, 0, 0.25) | 1.8970 | 1.9891 | 2.1233 | 4.7401 | 4.8880 | 4.9471 |
| (0, 0.25, −0.375) | 1.9503 | 2.0442 | 2.1227 | 4.8251 | 4.8833 | 5.0648 |
| (0.083, 0.125, 0.25) | 1.9020 | 2.0042 | 2.1220 | 4.7536 | 4.9284 | 4.9732 |
| (0.083, −0.125, 0.25) | 1.8988 | 1.9907 | 2.1190 | 4.7559 | 4.9103 | 4.9538 |
| (0.083, −0.125, −0.375) | 1.8936 | 2.0533 | 2.1187 | 4.7941 | 4.8595 | 5.0453 |
| (0.083, 0.375, −0.375) | 1.8921 | 2.0677 | 2.1179 | 4.8415 | 4.8881 | 5.1697 |
| (0, 0.25, 0.375) | 1.9527 | 2.0603 | 2.1169 | 4.8257 | 4.9062 | 5.0988 |
| (0.083, 0.25, 0.25) | 1.9061 | 2.0279 | 2.1139 | 4.7860 | 4.9629 | 5.0838 |
| (0, 0.375, −0.375) | 1.9416 | 2.0649 | 2.1129 | 4.8685 | 4.8917 | 5.1347 |
| (0.083, −0.25, −0.375) | 1.8841 | 2.0725 | 2.1101 | 4.8256 | 4.8719 | 5.1316 |
| (0.083, −0.25, 0.25) | 1.9098 | 2.0125 | 2.1098 | 4.7983 | 4.9130 | 5.0579 |
| (0.167, 0.25, −0.25) | 1.7404 | 2.0146 | 2.1070 | 4.7824 | 4.8719 | 5.1922 |
| (0.167, 0, 0) | 1.7684 | 1.9517 | 2.1013 | 4.7287 | 4.8933 | 5.0099 |
| (0, 0, 0.5) | 1.9960 | 2.0204 | 2.1010 | 4.8518 | 4.8831 | 4.9494 |
| (0.167, 0, −0.25) | 1.7337 | 2.0036 | 2.1010 | 4.7526 | 4.8598 | 5.0424 |
| (0.167, 0.25, 0) | 1.7398 | 1.9838 | 2.1009 | 4.7640 | 4.9314 | 5.1474 |
| (0, 0.125, 0.5) | 1.9933 | 2.0258 | 2.0990 | 4.8607 | 4.8897 | 4.9664 |
| (0.083, −0.375, 0.25) | 1.9126 | 2.0441 | 2.0957 | 4.8541 | 4.8999 | 5.1942 |
| (0, 0.25, 0.5) | 1.9869 | 2.0380 | 2.0931 | 4.8806 | 4.9092 | 5.0098 |
| (0.167, 0.5, −0.25) | 1.7266 | 2.0507 | 2.0876 | 4.8352 | 4.8734 | 5.3348 |
| (0.083, 0, 0.5) | 1.9595 | 2.0205 | 2.0821 | 4.8605 | 4.8909 | 4.9753 |
| (0.083, 0, 0.375) | 1.9577 | 1.9955 | 2.0817 | 4.8208 | 4.9094 | 4.9676 |
| (0.167, −0.25, −0.25) | 1.7170 | 2.0432 | 2.0806 | 4.8027 | 4.8638 | 5.1933 |
| (0.083, 0.125, 0.375) | 1.9628 | 2.0040 | 2.0790 | 4.8273 | 4.9335 | 5.0178 |
| (0.083, −0.125, 0.5) | 1.9500 | 2.0286 | 2.0790 | 4.8664 | 4.9009 | 4.9856 |
| (0, 0.5, 0.5) | 1.9674 | 2.0604 | 2.0777 | 4.9092 | 4.9432 | 5.0932 |
| (0.167, −0.25, 0) | 1.7717 | 1.9969 | 2.0777 | 4.7895 | 4.9030 | 5.1296 |
| (0.167, 0.5, 0) | 1.7570 | 2.0373 | 2.0641 | 4.8430 | 4.8932 | 5.4047 |
| (0.167, 0.25, 0.5) | 1.8714 | 1.9886 | 2.0297 | 4.8944 | 4.9585 | 5.0948 |
| (0.167, 0.5, 0.5) | 1.8435 | 2.0005 | 2.0283 | 4.9059 | 4.9971 | 5.1246 |
| (0.167, 0, 0.25) | 1.8554 | 1.9175 | 2.0274 | 4.8102 | 4.9655 | 5.0046 |
| (0.167, 0, 0.5) | 1.8618 | 1.9922 | 2.0239 | 4.8914 | 4.9297 | 5.0402 |
| (0.167, 0.25, 0.25) | 1.8706 | 1.9450 | 2.0200 | 4.8271 | 5.0300 | 5.1252 |
| (0.167, −0.25, 0.5) | 1.8295 | 2.0080 | 2.0184 | 4.8964 | 4.9711 | 5.0635 |
| (0.167, −0.25, 0.25) | 1.8939 | 1.9127 | 2.0115 | 4.8630 | 4.9509 | 5.1114 |
| (0.167, 0.5, 0.25) | 1.8895 | 1.9716 | 1.9866 | 4.8900 | 4.9689 | 5.2666 |
| (0.333, 0, 0) | 1.6219 | 1.7264 | 1.8434 | 4.8819 | 5.0593 | 5.3258 |
| (0.333, 0.25, 0) | 1.6186 | 1.7467 | 1.8480 | 4.8901 | 5.0675 | 5.3807 |
| (0.333, 0, −0.25) | 1.5475 | 1.8136 | 1.8710 | 4.9175 | 5.0106 | 5.2994 |
| (0.333, 0.25, −0.25) | 1.5679 | 1.8113 | 1.8855 | 4.9249 | 5.0226 | 5.3282 |
| (0.333, −0.25, 0) | 1.6180 | 1.7614 | 1.8170 | 4.9345 | 5.0253 | 5.3828 |
| (0.333, −0.25, −0.25) | 1.5458 | 1.8408 | 1.8546 | 4.9488 | 5.0099 | 5.3290 |
| (0.333, 0.5, 0) | 1.6071 | 1.7787 | 1.8202 | 4.9494 | 5.0260 | 5.4355 |
| (0.333, 0.5, −0.25) | 1.5419 | 1.8288 | 1.8791 | 4.9551 | 5.0256 | 5.3614 |
| (0.333, 0.25, 0.25) | 1.6833 | 1.7370 | 1.7661 | 4.9525 | 5.1550 | 5.2887 |
| (0.333, 0, 0.25) | 1.6580 | 1.7433 | 1.7629 | 4.9535 | 5.1582 | 5.2449 |
| (0.333, 0.5, 0.5) | 1.5870 | 1.8072 | 1.8524 | 5.0378 | 5.1465 | 5.2191 |
| (0.333, −0.25, 0.5) | 1.5697 | 1.7995 | 1.8512 | 5.0500 | 5.1376 | 5.1805 |
| (0.333, 0.25, 0.5) | 1.6279 | 1.8076 | 1.8382 | 5.0272 | 5.1185 | 5.2366 |
| (0.333, 0, 0.5) | 1.6173 | 1.8025 | 1.8357 | 5.0415 | 5.1051 | 5.1963 |
| (0.333, −0.25, 0.25) | 1.6347 | 1.7503 | 1.7580 | 5.0067 | 5.0903 | 5.3148 |
| (0.333, 0.5, 0.25) | 1.6728 | 1.7460 | 1.7560 | 5.0077 | 5.0904 | 5.3867 |
| (0.5, 0, 0) | 1.4699 | 1.5632 | 1.6537 | 5.0701 | 5.1371 | 5.2244 |
| (0.5, 0.25, 0) | 1.5243 | 1.5784 | 1.6473 | 5.0988 | 5.1821 | 5.2392 |
| (0.5, 0, 0.25) | 1.5478 | 1.5791 | 1.6447 | 5.0992 | 5.1689 | 5.2763 |
| (0.5, 0.25, 0.25) | 1.5087 | 1.6324 | 1.6406 | 5.1283 | 5.1837 | 5.3043 |
| (0.5, 0.5, 0) | 1.5574 | 1.5855 | 1.6350 | 5.1355 | 5.2127 | 5.3201 |
| (0.5, 0.25, −0.25) | 1.5172 | 1.6009 | 1.6526 | 5.1366 | 5.2063 | 5.2668 |
| (0.5, 0, 0.5) | 1.5459 | 1.6167 | 1.6545 | 5.1469 | 5.2358 | 5.3212 |
| (0.5, 0.25, 0.5) | 1.5653 | 1.6167 | 1.6728 | 5.1778 | 5.2414 | 5.3084 |
| (0.5, 0.5, 0.5) | 1.5466 | 1.6473 | 1.6663 | 5.2221 | 5.2394 | 5.3211 |
| (0.5, 0.5, 0.25) | 1.5117 | 1.6284 | 1.6479 | 5.1746 | 5.2159 | 5.3077 |

BoltzTraP2 returned 2.2051 eV for the valence band's top and 4.6235 eV for the conduction band's bottom. Their difference is a gap of 2.418 eV, against 2.373 eV in the run that relaxed the cell, which had rVV10 and other settings. A semilocal gap is too narrow, and a hybrid functional widens it by mixing in exact exchange. In separate runs in our DFT code, the dielectric-dependent hybrid of r²SCAN made this state's gap 1.160 eV wider than r²SCAN did, so for transport the two sides were moved that much further apart. That matters only for carriers that heat excites across it, and leaves the masses as they are.

A series can swing between its points, so 28 further k-points beside the edges were calculated and kept out of the fit:

| k | V1 calculated | V1 fitted | C1 calculated | C1 fitted |
| --- | --- | --- | --- | --- |
| (0.005, −0.018, −0.011) | 2.2050 | 2.2049 | 4.6244 | 4.6243 |
| (−0.026, −0.013, 0.028) | 2.2028 | 2.2028 | 4.6271 | 4.6269 |
| (−0.016, 0.048, −0.071) | 2.1996 | 2.1997 | 4.6356 | 4.6353 |
| (−0.068, 0.088, 0.057) | 2.1855 | 2.1854 | 4.6574 | 4.6571 |
| (0.005, −0.018, 0.239) | 2.1708 | 2.1708 | 4.6907 | 4.6911 |
| (−0.026, −0.013, 0.278) | 2.1644 | 2.1650 | 4.7071 | 4.7055 |
| (−0.016, 0.048, 0.179) | 2.1870 | 2.1868 | 4.6640 | 4.6647 |
| (−0.068, 0.088, 0.307) | 2.1472 | 2.1482 | 4.7389 | 4.7370 |
| (0.005, 0.232, −0.011) | 2.1957 | 2.1955 | 4.7031 | 4.7035 |
| (−0.026, 0.237, 0.028) | 2.1904 | 2.1902 | 4.7088 | 4.7088 |
| (−0.016, 0.298, −0.071) | 2.1832 | 2.1842 | 4.7450 | 4.7443 |
| (−0.068, 0.338, 0.057) | 2.1612 | 2.1607 | 4.7738 | 4.7736 |
| (0.005, 0.232, −0.261) | 2.1608 | 2.1607 | 4.7548 | 4.7547 |
| (−0.026, 0.237, −0.222) | 2.1592 | 2.1592 | 4.7506 | 4.7504 |
| (−0.016, 0.298, −0.321) | 2.1304 | 2.1314 | 4.8177 | 4.8189 |
| (−0.068, 0.338, −0.193) | 2.1288 | 2.1286 | 4.8098 | 4.8121 |
| (0.005, 0.482, −0.011) | 2.1606 | 2.1593 | 4.8287 | 4.8293 |
| (−0.026, 0.487, 0.028) | 2.1564 | 2.1571 | 4.8304 | 4.8304 |
| (−0.016, −0.452, −0.071) | 2.1604 | 2.1584 | 4.8193 | 4.8224 |
| (−0.068, −0.412, 0.057) | 2.1644 | 2.1627 | 4.7985 | 4.8015 |
| (0.171, −0.018, −0.011) | 2.0961 | 2.0963 | 4.7328 | 4.7325 |
| (0.14, −0.013, 0.028) | 2.1255 | 2.1249 | 4.7089 | 4.7105 |
| (0.15, 0.048, −0.071) | 2.1294 | 2.1311 | 4.7089 | 4.7073 |
| (0.099, 0.088, 0.057) | 2.1619 | 2.1617 | 4.6865 | 4.6865 |
| (0.171, −0.018, −0.261) | 2.0932 | 2.0929 | 4.7614 | 4.7625 |
| (0.14, −0.013, −0.222) | 2.1288 | 2.1288 | 4.7237 | 4.7228 |
| (0.15, 0.048, −0.321) | 2.1025 | 2.1007 | 4.7729 | 4.7785 |
| (0.099, 0.088, −0.193) | 2.1657 | 2.1658 | 4.6938 | 4.6937 |

Over all the bands, weighted by how near each level is to its edge, the root mean square miss is 1.2 meV. The series doesn't overshoot the calculated edges.

### Valleys and band edges

A valley is a minimum of a band's distance from the gap. Minima with a barrier of under 15 meV between them count as one valley, which is placed at a point of symmetry if it holds one, and its depth is that of its lowest point. These lie within 0.3 eV of their edge. Copies are those that symmetry makes, less any that are joined in that way, and more copies or bands hold more carriers at the same energy.

| Carriers | k | Depth (eV) | Copies | Bands |
| --- | --- | --- | --- | --- |
| holes | (0, 0, 0) | 0.000 | 1 | 1 |
| holes | (0, 0.5, 0) | 0.054 | 1 | 1 |
| holes | (0, 0, 0.5) | 0.209 | 1 | 1 |
| holes | (0, 0.5, 0.5) | 0.239 | 1 | 1 |
| electrons | (0, 0, 0) | 0.000 | 1 | 1 |
| electrons | (0, 0, 0) | 0.222 | 1 | 1 |
| electrons | (0, 0, 0.25) | 0.296 | 2 | 1 |

The highest valence band is 0.57 eV wide among the calculated points, and the lowest conduction band 0.60 eV.

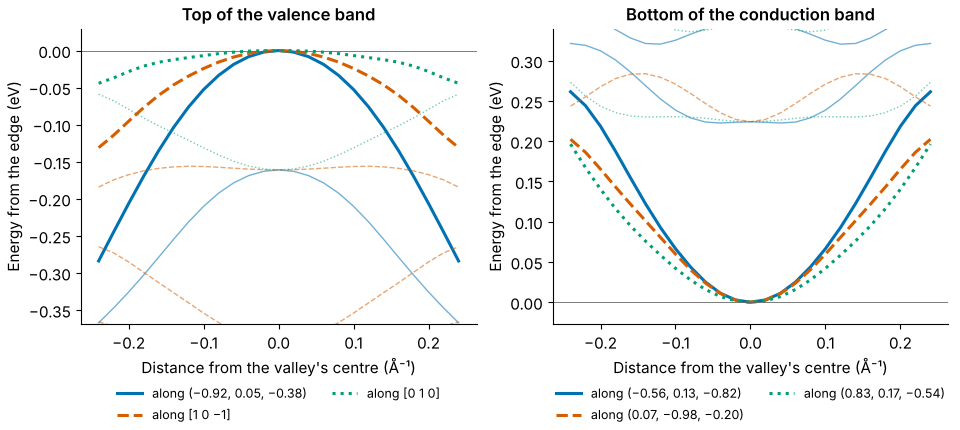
The interpolated bands of BaCaPb4Br2O5 (F3) near each edge, in r²SCAN, along the three principal axes of that side's conductivity. Thick lines are the band at the edge, and thin ones any of the next three that come into view. The two panels have their own scales.

The band at the holes' edge, in eV from that edge, through k = (0, 0, 0):

| Distance (Å⁻¹) | Along (−0.92, 0.05, −0.38) | Along [1 0 −1] | Along [0 1 0] |
| --- | --- | --- | --- |
| −0.24 | −0.2838 | −0.1310 | −0.0442 |
| −0.22 | −0.2447 | −0.1142 | −0.0369 |
| −0.20 | −0.2064 | −0.0954 | −0.0283 |
| −0.18 | −0.1696 | −0.0770 | −0.0210 |
| −0.16 | −0.1351 | −0.0604 | −0.0158 |
| −0.14 | −0.1036 | −0.0463 | −0.0123 |
| −0.12 | −0.0760 | −0.0344 | −0.0095 |
| −0.10 | −0.0526 | −0.0242 | −0.0068 |
| −0.08 | −0.0335 | −0.0156 | −0.0042 |
| −0.06 | −0.0187 | −0.0088 | −0.0022 |
| −0.04 | −0.0083 | −0.0039 | −0.0008 |
| −0.02 | −0.0021 | −0.0010 | −0.0002 |
| 0.00 | 0.0000 | 0.0000 | 0.0000 |
| 0.02 | −0.0021 | −0.0010 | −0.0002 |
| 0.04 | −0.0083 | −0.0039 | −0.0008 |
| 0.06 | −0.0187 | −0.0088 | −0.0022 |
| 0.08 | −0.0335 | −0.0156 | −0.0042 |
| 0.10 | −0.0526 | −0.0242 | −0.0068 |
| 0.12 | −0.0760 | −0.0344 | −0.0095 |
| 0.14 | −0.1036 | −0.0463 | −0.0123 |
| 0.16 | −0.1351 | −0.0604 | −0.0158 |
| 0.18 | −0.1696 | −0.0770 | −0.0210 |
| 0.20 | −0.2064 | −0.0954 | −0.0283 |
| 0.22 | −0.2447 | −0.1142 | −0.0369 |
| 0.24 | −0.2838 | −0.1310 | −0.0442 |

Its rise is its mean move away from the gap at ±0.04 Å⁻¹, and a parabola has m/mₑ = 3.81 eV Å² × k² over that rise. These masses are the fitted series' at this one point, and the next section's average over all the warm carriers. A rise that is smaller than the fit's miss of 1.2 meV gives only a rough one.

| Along | Rise (meV) | Mass (mₑ) |
| --- | --- | --- |
| (−0.92, 0.05, −0.38) | 8.30 | 0.73 |
| [1 0 −1] | 3.90 | 1.6 |
| [0 1 0] | 0.80 | 7.6 |

The band at the electrons' edge, in eV from that edge, through k = (0, 0, 0):

| Distance (Å⁻¹) | Along (−0.56, 0.13, −0.82) | Along (0.07, −0.98, −0.20) | Along (0.83, 0.17, −0.54) |
| --- | --- | --- | --- |
| −0.24 | 0.2614 | 0.2024 | 0.1964 |
| −0.22 | 0.2441 | 0.1862 | 0.1672 |
| −0.20 | 0.2186 | 0.1653 | 0.1404 |
| −0.18 | 0.1875 | 0.1432 | 0.1162 |
| −0.16 | 0.1545 | 0.1218 | 0.0949 |
| −0.14 | 0.1223 | 0.1011 | 0.0759 |
| −0.12 | 0.0927 | 0.0805 | 0.0584 |
| −0.10 | 0.0665 | 0.0598 | 0.0421 |
| −0.08 | 0.0438 | 0.0404 | 0.0277 |
| −0.06 | 0.0250 | 0.0237 | 0.0158 |
| −0.04 | 0.0111 | 0.0108 | 0.0070 |
| −0.02 | 0.0028 | 0.0027 | 0.0017 |
| 0.00 | 0.0000 | 0.0000 | 0.0000 |
| 0.02 | 0.0028 | 0.0027 | 0.0017 |
| 0.04 | 0.0111 | 0.0108 | 0.0070 |
| 0.06 | 0.0250 | 0.0237 | 0.0158 |
| 0.08 | 0.0438 | 0.0404 | 0.0277 |
| 0.10 | 0.0665 | 0.0598 | 0.0421 |
| 0.12 | 0.0927 | 0.0805 | 0.0584 |
| 0.14 | 0.1223 | 0.1011 | 0.0759 |
| 0.16 | 0.1545 | 0.1218 | 0.0949 |
| 0.18 | 0.1875 | 0.1432 | 0.1162 |
| 0.20 | 0.2186 | 0.1653 | 0.1404 |
| 0.22 | 0.2441 | 0.1862 | 0.1672 |
| 0.24 | 0.2614 | 0.2024 | 0.1964 |

Its rises and masses are found in the same way.

| Along | Rise (meV) | Mass (mₑ) |
| --- | --- | --- |
| (−0.56, 0.13, −0.82) | 11.10 | 0.55 |
| (0.07, −0.98, −0.20) | 10.80 | 0.56 |
| (0.83, 0.17, −0.54) | 7.00 | 0.87 |

### Effective masses

The mass that counts for conduction averages over every valley and band that the carriers occupy. With one time τ between collisions, σ = ne²τ/m, so the calculated σ/τ and n give the tensor 1/m without any knowledge of τ.

For holes at 300 K, BoltzTraP2 returned these densities and conductivities, with σ/τ in 10¹⁶ S/(m s):

| Fermi level into the band (eV) | Holes per cm³ | xx | xy | xz | yy | yz | zz |
| --- | --- | --- | --- | --- | --- | --- | --- |
| −0.220 | 1.34×10¹⁶ | 0.0448 | −0.0024 | 0.0101 | 0.0061 | 0.0001 | 0.0248 |
| −0.200 | 2.91×10¹⁶ | 0.0970 | −0.0051 | 0.0220 | 0.0133 | 0.0001 | 0.0538 |
| −0.180 | 6.32×10¹⁶ | 0.2103 | −0.0111 | 0.0477 | 0.0289 | 0.0003 | 0.1166 |
| −0.160 | 1.37×10¹⁷ | 0.4556 | −0.0240 | 0.1033 | 0.0625 | 0.0005 | 0.2525 |
| −0.140 | 2.96×10¹⁷ | 0.9867 | −0.0521 | 0.2237 | 0.1354 | 0.0012 | 0.5469 |
| −0.120 | 6.41×10¹⁷ | 2.1349 | −0.1125 | 0.4839 | 0.2929 | 0.0026 | 1.1830 |
| −0.100 | 1.38×10¹⁸ | 4.6092 | −0.2426 | 1.0446 | 0.6320 | 0.0055 | 2.5530 |
| −0.080 | 2.98×10¹⁸ | 9.9062 | −0.5199 | 2.2438 | 1.3568 | 0.0119 | 5.4820 |
| −0.060 | 6.34×10¹⁸ | 21.0905 | −1.0997 | 4.7717 | 2.8821 | 0.0257 | 11.6486 |
| −0.040 | 1.33×10¹⁹ | 44.0624 | −2.2669 | 9.9448 | 5.9929 | 0.0551 | 24.2372 |
| −0.020 | 2.68×10¹⁹ | 88.9045 | −4.4551 | 19.9634 | 11.9771 | 0.1171 | 48.5030 |
| 0.000 | 5.12×10¹⁹ | 169.5490 | −8.1026 | 37.6798 | 22.4372 | 0.2470 | 91.0606 |
| +0.020 | 9.10×10¹⁹ | 299.6200 | −13.2746 | 65.2728 | 38.5049 | 0.5233 | 156.4910 |

Between those rows, the 1.0×10¹⁷ holes per cm³ of a net doping of 10¹⁷ have this σ/τ, in the same unit:

```
    0.3329    -0.0176     0.0755
   -0.0176     0.0457     0.0004
    0.0755     0.0004     0.1846
```

Dividing by ne²/mₑ = 0.2818, also in that unit, gives 1/m in 1/mₑ:

```
    1.182    -0.062     0.268
   -0.062     0.162     0.001
    0.268     0.001     0.655
```

Its principal masses are 0.77 along (0.92, −0.05, 0.38), 1.8 along [−1 0 1] and 6.3 along [0 1 0]. The conductivity mass of grains side by side is their harmonic mean, 1.50 mₑ. The Fermi level lies 0.168 eV from the edge, inside the gap, where one parabolic band of free electrons would hold 3.76×10¹⁶ per cm³. The density-of-states mass is therefore (1.00×10¹⁷/3.76×10¹⁶)^(2/3) = 1.92 mₑ.

With four different tenths of the k-points left out of the fit, though never the two at the edges, the conductivity mass is 1.505, 1.502, 1.498 and 1.501. Its largest change, 0.0043 mₑ, is taken as the error from the sampling.

For electrons at 300 K, BoltzTraP2 returned these densities and conductivities, with σ/τ in 10¹⁶ S/(m s):

| Fermi level into the band (eV) | Electrons per cm³ | xx | xy | xz | yy | yz | zz |
| --- | --- | --- | --- | --- | --- | --- | --- |
| −0.180 | 1.46×10¹⁶ | 0.0457 | −0.0028 | 0.0118 | 0.0516 | 0.0001 | 0.0555 |
| −0.160 | 3.16×10¹⁶ | 0.0989 | −0.0061 | 0.0255 | 0.1119 | 0.0002 | 0.1204 |
| −0.140 | 6.84×10¹⁶ | 0.2143 | −0.0132 | 0.0552 | 0.2422 | 0.0004 | 0.2607 |
| −0.120 | 1.48×10¹⁷ | 0.4635 | −0.0285 | 0.1194 | 0.5240 | 0.0009 | 0.5640 |
| −0.100 | 3.20×10¹⁷ | 1.0006 | −0.0616 | 0.2578 | 1.1309 | 0.0018 | 1.2180 |
| −0.080 | 6.88×10¹⁷ | 2.1495 | −0.1332 | 0.5539 | 2.4288 | 0.0036 | 2.6186 |
| −0.060 | 1.47×10¹⁸ | 4.5722 | −0.2865 | 1.1785 | 5.1627 | 0.0060 | 5.5792 |
| −0.040 | 3.08×10¹⁸ | 9.5347 | −0.6115 | 2.4595 | 10.7509 | 0.0052 | 11.6741 |
| −0.020 | 6.27×10¹⁸ | 19.1686 | −1.2849 | 4.9515 | 21.5549 | −0.0187 | 23.6275 |
| 0.000 | 1.21×10¹⁹ | 36.3176 | −2.6255 | 9.4015 | 40.6432 | −0.1380 | 45.3236 |
| +0.020 | 2.20×10¹⁹ | 63.5035 | −5.1351 | 16.4752 | 70.5308 | −0.5438 | 80.9263 |
| +0.040 | 3.72×10¹⁹ | 101.5960 | −9.4653 | 26.3525 | 111.6280 | −1.6019 | 133.6670 |
| +0.060 | 5.86×10¹⁹ | 149.6660 | −16.2677 | 38.5463 | 162.0640 | −3.8215 | 205.7080 |
| +0.080 | 8.72×10¹⁹ | 206.1900 | −25.9362 | 52.0470 | 218.8150 | −7.7059 | 298.8140 |

Between those rows, the 1.0×10¹⁷ electrons per cm³ of a net doping of 10¹⁷ have this σ/τ, in the same unit:

```
    0.3133    -0.0192     0.0807
   -0.0192     0.3542     0.0006
    0.0807     0.0006     0.3812
```

Dividing by ne²/mₑ = 0.2818, also in that unit, gives 1/m in 1/mₑ:

```
    1.112    -0.068     0.286
   -0.068     1.257     0.002
    0.286     0.002     1.353
```

Its principal masses are 0.65 along (0.56, −0.13, 0.82), 0.79 along (−0.07, 0.98, 0.20) and 1.1 along (0.83, 0.17, −0.54). The conductivity mass of grains side by side is their harmonic mean, 0.806 mₑ. The Fermi level lies 0.130 eV from the edge, inside the gap, where one parabolic band of free electrons would hold 1.63×10¹⁷ per cm³. The density-of-states mass is therefore (1.00×10¹⁷/1.63×10¹⁷)^(2/3) = 0.722 mₑ.

With four different tenths of the k-points left out of the fit, though never the two at the edges, the conductivity mass is 0.8063, 0.8018, 0.8228 and 0.8119. Its largest change, 0.017 mₑ, is taken as the error from the sampling. BoltzTraP2's four fits and sums, for both carriers, took 14 s on 4 CPUs (AMD EPYC).

Hotter carriers reach further from the edge, where a band is no longer a parabola and other valleys begin:

| Carriers | T (K) | Lightest | Middle | Heaviest | Conductivity mass | Density-of-states mass |
| --- | --- | --- | --- | --- | --- | --- |
| holes | 300 | 0.771 | 1.84 | 6.35 | 1.50 | 1.92 |
| holes | 600 | 0.866 | 2.47 | 8.88 | 1.79 | 1.96 |
| holes | 900 | 0.946 | 3.06 | 12.6 | 2.05 | 1.97 |
| electrons | 300 | 0.646 | 0.792 | 1.10 | 0.806 | 0.722 |
| electrons | 600 | 0.882 | 1.29 | 1.50 | 1.16 | 0.901 |
| electrons | 900 | 1.22 | 1.59 | 2.28 | 1.59 | 1.09 |

### The undoped crystal

A band holds carriers as N = 2(m kT/2πħ²)^(3/2) levels at its edge would, with m the density-of-states mass above. Heat then excites nᵢ = √(N_c N_v) exp(−E_g/2kT) of each kind. The gap is 2.418 + 1.160 = 3.578 eV, with the correction from the dielectric-dependent hybrid of r²SCAN, and is kept at its value for atoms at rest. Hybrids differ in how much exact exchange they mix in, and so in the gap. In the calculation of this polymorph's optics, HSE06 widens it by 2.845 − 2.373 = 0.472 eV. That would multiply nᵢ at 300 K by exp((1.160 − 0.472) eV/2kT), which is about 6.0×10⁵, and shows how uncertain nᵢ is.

| T (K) | N_c (per cm³) | N_v (per cm³) | E_g/2kT | nᵢ (per cm³) | Fermi level above the valence top (eV) |
| --- | --- | --- | --- | --- | --- |
| 300 | 1.54×10¹⁹ | 6.67×10¹⁹ | 69.21 | 2.81×10⁻¹¹ | 1.808 |
| 600 | 6.07×10¹⁹ | 1.95×10²⁰ | 34.60 | 1.02×10⁵ | 1.819 |
| 900 | 1.49×10²⁰ | 3.62×10²⁰ | 23.07 | 2.22×10¹⁰ | 1.824 |

### The Hall effect

With one kind of carrier alone, a Hall measurement gives n/r in place of the carriers' density n. With one time between collisions, the factor r is 1 for a single parabolic band, and departs from it where bands are warped or where light and heavy carriers conduct together. The sums were taken on a mesh of 75×45×35. For each carrier, S is the sum of v²(−∂f/∂E) along an axis, in 1/mₑ, and A is that of the slopes times the band's curvature in the plane of two axes, in 1/mₑ². For a field along axis 3, r₃ = A₁₂/(S₁S₂), and likewise for the others. None is given where the carriers would have to move along an axis with a mass over 3, since they would hop. A time that changes with energy would raise r. The fit and these sums took 5 s on 16 CPUs (AMD EPYC).

For holes, axes 1, 2 and 3 lie along (−0.92, 0.05, −0.38), [1 0 −1] and [0 1 0].

| T (K) | Per cm³ | S₁ | S₂ | S₃ | A₂₃ | A₁₃ | A₁₂ | r₃ |
| --- | --- | --- | --- | --- | --- | --- | --- | --- |
| 300 | 10¹⁷ | 1.297 | 0.5442 | 0.1576 | 0.08788 | 0.2154 | 0.6930 | 0.98 |
| 300 | 10¹⁹ | 1.294 | 0.5410 | 0.1565 | 0.08683 | 0.2140 | 0.6868 | 0.98 |
| 300 | 10²⁰ | 1.266 | 0.5101 | 0.1461 | 0.07669 | 0.1995 | 0.6263 | 0.97 |
| 600 | 10¹⁷ | 1.143 | 0.4158 | 0.1134 | 0.05186 | 0.1482 | 0.4422 | 0.95 |
| 600 | 10¹⁹ | 1.140 | 0.4135 | 0.1126 | 0.05124 | 0.1470 | 0.4379 | 0.95 |
| 600 | 10²⁰ | 1.116 | 0.3939 | 0.1058 | 0.04581 | 0.1366 | 0.3996 | 0.93 |
| 900 | 10¹⁷ | 1.034 | 0.3495 | 0.08121 | 0.03233 | 0.1014 | 0.3226 | 0.93 |
| 900 | 10¹⁹ | 1.032 | 0.3483 | 0.08071 | 0.03200 | 0.1007 | 0.3204 | 0.93 |
| 900 | 10²⁰ | 1.017 | 0.3384 | 0.07621 | 0.02910 | 0.09406 | 0.3019 | 0.92 |

For electrons, axes 1, 2 and 3 lie along (−0.56, 0.13, −0.82), (0.07, −0.98, −0.20) and (0.83, 0.17, −0.54).

| T (K) | Per cm³ | S₁ | S₂ | S₃ | A₂₃ | A₁₃ | A₁₂ | r₁ | r₂ | r₃ |
| --- | --- | --- | --- | --- | --- | --- | --- | --- | --- | --- |
| 300 | 10¹⁷ | 1.548 | 1.263 | 0.9117 | 1.201 | 1.442 | 2.030 | 1.04 | 1.02 | 1.04 |
| 300 | 10¹⁹ | 1.511 | 1.205 | 0.8821 | 1.111 | 1.362 | 1.897 | 1.05 | 1.02 | 1.04 |
| 300 | 10²⁰ | 1.284 | 0.8640 | 0.7237 | 0.6468 | 0.9414 | 1.178 | 1.04 | 1.02 | 1.06 |
| 600 | 10¹⁷ | 1.128 | 0.7400 | 0.7100 | 0.5937 | 0.8541 | 1.032 | 1.14 | 1.07 | 1.24 |
| 600 | 10¹⁹ | 1.111 | 0.7190 | 0.7020 | 0.5694 | 0.8306 | 0.9919 | 1.13 | 1.07 | 1.24 |
| 600 | 10²⁰ | 0.9849 | 0.5710 | 0.6502 | 0.4127 | 0.6737 | 0.7247 | 1.13 | 1.06 | 1.29 |
| 900 | 10¹⁷ | 0.8181 | 0.4584 | 0.6100 | 0.3381 | 0.5461 | 0.5515 | 1.22 | 1.09 | 1.47 |
| 900 | 10¹⁹ | 0.8105 | 0.4509 | 0.6073 | 0.3308 | 0.5379 | 0.5383 | 1.22 | 1.09 | 1.47 |
| 900 | 10²⁰ | 0.7495 | 0.3928 | 0.5874 | 0.2772 | 0.4758 | 0.4392 | 1.22 | 1.08 | 1.49 |

### Limits

A mass's error bar is its largest change when a tenth of the k-points is left out of the fit. That covers the sampling alone, and not the functional or the model. Along [0 1 0] the holes' mass is over 3, so their motion that way would be by hopping, and band transport's values along it aren't to be believed. Spin–orbit coupling is left out of F3-1, though heavy elements make up much of a band edge in the run that relaxed the cell, so that side's mass is uncertain. No Boltzmann mobility is given. It would need the static permittivity and the elastic constants of this cell from DFT. Whether the crystal can be doped is a question for its defects.

## Thermoelectric transport in BaCaPb4Br2O5 (F3)

The bands are VASP's, in r²SCAN, with a Hubbard U where the polymorph has one.

The values are those of state F3-1, which stands for the polymorph. The bands, and any rates of scattering, are those of the calculation of the carriers.

### From the bands alone

The Seebeck coefficient S is the mean entropy that a carrier takes with it, over its charge. It depends on how the time between collisions changes with energy, and not on its size, so with few carriers, all of one kind, the bands nearly settle it. Rigid bands are filled to each doping. Two simple models show how much it hangs on the scattering: one time for all carriers, and a rate in proportion to the density of states, as sound waves give. σ/τ is the conductivity for each second of that one time. A mean S is tr(σS)/tr σ, in which each direction counts by its conductivity, so off-diagonal terms can put it outside the three entries shown. The second model's rate can turn the sign of S, which is that model's doing and no prediction. Where heat excites about as many carriers as the doping gives, electrons and holes cancel in S, which then hangs on the gap and on the ratio of their times.

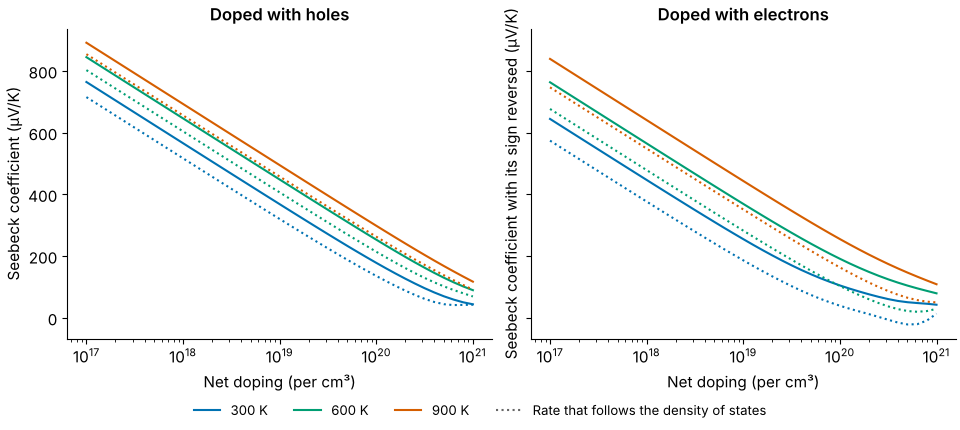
The Seebeck coefficient of BaCaPb4Br2O5 (F3) from its bands alone, for grains side by side. Solid lines give every carrier the same time between collisions, and dotted ones a rate of scattering in proportion to the density of states.

With holes, BoltzTraP2's sums give the following, with S in μV/K:

| T (K) | Net doping per cm³ | Fermi level into the band (eV) | S xx | S yy | S zz | Mean S | Mean S in the second model | σ/τ (S/(m s)) |
| --- | --- | --- | --- | --- | --- | --- | --- | --- |
| 300 | 10¹⁷ | −0.168 | +777 | +753 | +749 | +764 | +715 | 1.88×10¹⁵ |
| 300 | 3×10¹⁷ | −0.140 | +682 | +658 | +654 | +670 | +621 | 5.63×10¹⁵ |
| 300 | 10¹⁸ | −0.108 | +579 | +554 | +551 | +566 | +517 | 1.88×10¹⁶ |
| 300 | 3×10¹⁸ | −0.080 | +484 | +460 | +456 | +471 | +423 | 5.63×10¹⁶ |
| 300 | 10¹⁹ | −0.048 | +381 | +357 | +353 | +368 | +320 | 1.87×10¹⁷ |
| 300 | 3×10¹⁹ | −0.017 | +289 | +264 | +259 | +276 | +229 | 5.57×10¹⁷ |
| 300 | 10²⁰ | +0.024 | +193 | +167 | +158 | +178 | +136 | 1.80×10¹⁸ |
| 300 | 3×10²⁰ | +0.076 | +118 | +86 | +68 | +99 | +64 | 4.91×10¹⁸ |
| 300 | 10²¹ | +0.176 | +51 | −28 | +39 | +44 | +42 | 1.19×10¹⁹ |
| 600 | 10¹⁷ | −0.392 | +863 | +809 | +819 | +845 | +803 | 1.57×10¹⁵ |
| 600 | 3×10¹⁷ | −0.335 | +768 | +715 | +724 | +750 | +708 | 4.71×10¹⁵ |
| 600 | 10¹⁸ | −0.273 | +665 | +611 | +621 | +646 | +604 | 1.57×10¹⁶ |
| 600 | 3×10¹⁸ | −0.216 | +570 | +516 | +526 | +552 | +510 | 4.71×10¹⁶ |
| 600 | 10¹⁹ | −0.153 | +467 | +412 | +422 | +448 | +407 | 1.57×10¹⁷ |
| 600 | 3×10¹⁹ | −0.094 | +373 | +318 | +328 | +354 | +313 | 4.66×10¹⁷ |
| 600 | 10²⁰ | −0.026 | +271 | +214 | +227 | +253 | +214 | 1.52×10¹⁸ |
| 600 | 3×10²⁰ | +0.048 | +182 | +117 | +142 | +166 | +133 | 4.26×10¹⁸ |
| 600 | 10²¹ | +0.169 | +94 | 0 | +92 | +90 | +69 | 1.20×10¹⁹ |
| 900 | 10¹⁷ | −0.635 | +906 | +835 | +872 | +892 | +854 | 1.38×10¹⁵ |
| 900 | 3×10¹⁷ | −0.550 | +811 | +741 | +778 | +797 | +760 | 4.13×10¹⁵ |
| 900 | 10¹⁸ | −0.457 | +707 | +637 | +674 | +693 | +656 | 1.38×10¹⁶ |
| 900 | 3×10¹⁸ | −0.371 | +612 | +542 | +579 | +598 | +561 | 4.12×10¹⁶ |
| 900 | 10¹⁹ | −0.278 | +509 | +438 | +476 | +495 | +458 | 1.37×10¹⁷ |
| 900 | 3×10¹⁹ | −0.191 | +414 | +343 | +382 | +401 | +364 | 4.10×10¹⁷ |
| 900 | 10²⁰ | −0.092 | +312 | +238 | +281 | +298 | +263 | 1.34×10¹⁸ |
| 900 | 3×10²⁰ | +0.008 | +219 | +141 | +194 | +208 | +176 | 3.86×10¹⁸ |
| 900 | 10²¹ | +0.152 | +122 | +29 | +116 | +117 | +91 | 1.15×10¹⁹ |

With four different tenths of the k-points left out of the fit, the mean S at 300 K and 10¹⁹ holes per cm³ is +368.6, +368.5, +368.0 and +368.4.

With electrons, BoltzTraP2's sums give the following, with S in μV/K:

| T (K) | Net doping per cm³ | Fermi level into the band (eV) | S xx | S yy | S zz | Mean S | Mean S in the second model | σ/τ (S/(m s)) |
| --- | --- | --- | --- | --- | --- | --- | --- | --- |
| 300 | 10¹⁷ | −0.130 | −641 | −633 | −659 | −645 | −574 | 3.50×10¹⁵ |
| 300 | 3×10¹⁷ | −0.102 | −546 | −538 | −565 | −550 | −480 | 1.05×10¹⁶ |
| 300 | 10¹⁸ | −0.070 | −443 | −435 | −462 | −447 | −377 | 3.48×10¹⁶ |
| 300 | 3×10¹⁸ | −0.041 | −350 | −342 | −369 | −354 | −284 | 1.04×10¹⁷ |
| 300 | 10¹⁹ | −0.006 | −251 | −242 | −271 | −255 | −186 | 3.38×10¹⁷ |
| 300 | 3×10¹⁹ | +0.032 | −169 | −159 | −191 | −174 | −106 | 9.53×10¹⁷ |
| 300 | 10²⁰ | +0.088 | −105 | −84 | −122 | −105 | −39 | 2.70×10¹⁸ |
| 300 | 3×10²⁰ | +0.159 | −92 | −23 | −66 | −62 | +4 | 6.06×10¹⁸ |
| 300 | 10²¹ | +0.256 | −78 | −2 | −12 | −42 | −14 | 1.17×10¹⁹ |
| 600 | 10¹⁷ | −0.331 | −787 | −729 | −772 | −763 | −677 | 2.42×10¹⁵ |
| 600 | 3×10¹⁷ | −0.274 | −693 | −635 | −678 | −669 | −582 | 7.26×10¹⁵ |
| 600 | 10¹⁸ | −0.212 | −589 | −531 | −574 | −565 | −479 | 2.42×10¹⁶ |
| 600 | 3×10¹⁸ | −0.155 | −495 | −437 | −480 | −471 | −385 | 7.23×10¹⁶ |
| 600 | 10¹⁹ | −0.091 | −394 | −334 | −377 | −369 | −283 | 2.38×10¹⁷ |
| 600 | 3×10¹⁹ | −0.030 | −307 | −243 | −287 | −280 | −193 | 6.89×10¹⁷ |
| 600 | 10²⁰ | +0.044 | −226 | −151 | −193 | −191 | −103 | 2.07×10¹⁸ |
| 600 | 3×10²⁰ | +0.126 | −172 | −81 | −116 | −127 | −39 | 5.02×10¹⁸ |
| 600 | 10²¹ | +0.245 | −108 | −69 | −45 | −79 | −29 | 1.15×10¹⁹ |
| 900 | 10¹⁷ | −0.567 | −875 | −803 | −832 | −839 | −747 | 1.77×10¹⁵ |
| 900 | 3×10¹⁷ | −0.481 | −780 | −708 | −738 | −744 | −652 | 5.31×10¹⁵ |
| 900 | 10¹⁸ | −0.388 | −677 | −605 | −634 | −641 | −549 | 1.77×10¹⁶ |
| 900 | 3×10¹⁸ | −0.302 | −582 | −510 | −539 | −546 | −454 | 5.30×10¹⁶ |
| 900 | 10¹⁹ | −0.208 | −479 | −407 | −436 | −444 | −351 | 1.76×10¹⁷ |
| 900 | 3×10¹⁹ | −0.121 | −387 | −315 | −343 | −351 | −259 | 5.17×10¹⁷ |
| 900 | 10²⁰ | −0.020 | −292 | −220 | −244 | −255 | −163 | 1.62×10¹⁸ |
| 900 | 3×10²⁰ | +0.083 | −213 | −148 | −160 | −178 | −90 | 4.27×10¹⁸ |
| 900 | 10²¹ | +0.227 | −123 | −116 | −86 | −109 | −50 | 1.10×10¹⁹ |

With four different tenths of the k-points left out of the fit, the mean S at 300 K and 10¹⁹ electrons per cm³ is −255.2, −254.4, −259.2 and −256.4.

### Limits

The error bar on a Seebeck coefficient from the bands alone is its largest change when a tenth of the k-points is left out of the fit. That covers the sampling alone, and not the functional or the model. Along [0 1 0] the holes' mass is over 3, so their motion that way would be by hopping, and band transport's values along it aren't to be believed. Spin–orbit coupling is left out of F3-1, though heavy elements make up much of a band edge in the run that relaxed the cell, so that side's mass is uncertain. No power factor is given. It would need the static permittivity and the elastic constants of this cell from DFT. The bands are taken as rigid, and as they are at 0 K. Whether the crystal can be doped so far, or survives these temperatures, isn't decided here.
